# Simulated properties of K4TlSb6AuO18, polymorph F1-1

The nominal charges in K4TlSb6AuO18 are K +1, Tl +1, Sb +5, Au +1 and O -2. A structure search gave the polymorphs and their orderings their names. “The learned potential” is the interatomic potential of that search. Our DFT code, like VASP, is a plane-wave DFT code. These logs supplement a report on the compound, whose other calculations supply the inputs that aren't derived here.

F1-1, an ordered state, as relaxed in r²SCAN+rVV10 with no U, in fractional coordinates:
P1; a 9.282, b 9.316, c 12.849, α 96.9, β 98.2, γ 119.9
K 0.367 0.046 0.540
K 0.085 0.033 0.012
K 0.008 0.682 0.465
K 0.666 0.006 0.463
K 0.024 0.369 0.536
K 0.333 0.352 0.461
K 0.768 0.636 0.007
K 0.697 0.704 0.537
Tl 0.503 0.844 0.035
Tl 0.524 0.191 0.961
Sb 0.773 0.447 0.740
Sb 0.933 0.947 0.265
Sb 0.107 0.778 0.749
Sb 0.600 0.608 0.255
Sb 0.436 0.776 0.741
Sb 0.595 0.276 0.258
Sb 0.772 0.107 0.747
Sb 0.263 0.945 0.255
Sb 0.100 0.106 0.741
Sb 0.260 0.613 0.255
Sb 0.441 0.449 0.744
Sb 0.922 0.269 0.252
Au 0.957 0.400 0.998
Au 0.306 0.432 0.996
O 0.970 0.112 0.169
O 0.025 0.841 0.169
O 0.695 0.785 0.170
O 0.004 0.875 0.652
O 0.270 0.815 0.652
O 0.941 0.547 0.652
O 0.168 0.044 0.354
O 0.897 0.113 0.353
O 0.829 0.776 0.354
O 0.268 0.732 0.834
O 0.215 0.017 0.835
O 0.929 0.680 0.834
O 0.644 0.451 0.168
O 0.684 0.161 0.167
O 0.357 0.119 0.167
O 0.677 0.214 0.655
O 0.936 0.146 0.652
O 0.605 0.878 0.651
O 0.833 0.378 0.346
O 0.559 0.441 0.349
O 0.497 0.107 0.350
O 0.935 0.065 0.834
O 0.885 0.349 0.836
O 0.597 0.013 0.832
O 0.305 0.784 0.166
O 0.357 0.504 0.160
O 0.019 0.449 0.161
O 0.334 0.542 0.650
O 0.600 0.475 0.648
O 0.272 0.216 0.656
O 0.492 0.701 0.344
O 0.228 0.776 0.348
O 0.158 0.439 0.340
O 0.599 0.396 0.830
O 0.551 0.682 0.832
O 0.265 0.350 0.835
K has 5 or 6 O at 2.55–3.02 Å; Tl has 5 O at 2.57–3.06 Å; Sb has 6 O at 1.97–2.08 Å; Au has 2 O at 2.02–2.04 Å.
By those neighbours, the K polyhedra share corners and edges with one another and form isolated groups and sheets; the Tl polyhedra share corners with one another and form isolated groups; the Sb polyhedra share edges with one another and form sheets; no two Au share an anion. All the bonds between cations and anions together form a three-dimensional network.

A calculation below may use another cell or other axes, or relax the structure again.

## Charges and bonding of K4TlSb6AuO18 in polymorph F1-1

It is one ordered structure, in space group P1.

Bader's analysis divides space at the surfaces across which the electron density has no gradient, so that each nucleus has a basin. The basins were found in the density of all electrons, rebuilt from the projector-augmented waves, with the weights of Yu and Trinkle in critic2. The smooth valence density was then added up in them, since a grid can't resolve the cusps at the nuclei.

The cell has 60 atoms, and these vectors in Å, which fix the axes x, y and z and all fractional coordinates: a₁ = (9.2819, -0.0001, -0.0047); a₂ = (-4.6400, 8.0779, 0.0000); a₃ = (-1.8164, -2.8255, 12.4022). The density is that of r²SCAN+rVV10 in VASP at 600 eV, on a 2×2×2 mesh of k-points, and is tabulated on a grid of 144×144×192 points.

```
       N       E                     dE             d eps       ncg     rms          rms(c)
DAV:   1    -0.878677276363E+03   -0.87868E+03   -0.15333E+01  9936   0.414E+01    0.774E+00
DAV:   2    -0.878109402105E+03    0.56787E+00   -0.22987E+00  9920   0.276E+01    0.442E+00
DAV:   3    -0.878065495342E+03    0.43907E-01   -0.11105E+00 10368   0.100E+01    0.230E+00
DAV:   4    -0.878075802119E+03   -0.10307E-01   -0.21300E-01 10368   0.503E+00    0.202E+00
DAV:   5    -0.878081131590E+03   -0.53295E-02   -0.39931E-02 10368   0.161E+00    0.700E-01
DAV:   6    -0.878079720266E+03    0.14113E-02   -0.11709E-02 10104   0.129E+00    0.461E-01
DAV:   7    -0.878079525933E+03    0.19433E-03   -0.51390E-03 10360   0.499E-01    0.176E-01
DAV:   8    -0.878079616142E+03   -0.90209E-04   -0.10084E-03  9424   0.286E-01    0.568E-02
DAV:   9    -0.878079634432E+03   -0.18290E-04   -0.34797E-04  6896   0.204E-01    0.300E-02
DAV:  10    -0.878079646007E+03   -0.11575E-04   -0.17837E-04  6368   0.111E-01
   1 F= -.87807965E+03 E0= -.87807965E+03  d E =-.154225E-46
```

This is critic2's table, with the atoms in order of atomic number. Volumes are in bohr³, each of 0.14818 Å³. The last column has the valence electrons in each basin, and the columns cp, ncp and mult, which label the sites, aren't used. Nor are Pop and Lap, the sums of the whole density and its Laplacian, which the cusps spoil.

```
* Integrated atomic properties
# Integrable properties 1 to 4
# Id   cp   ncp   Name  Z   mult     Volume            Pop             Lap          electrons
  1    1    1      O    8   --   1.14705183E+02  9.22430331E+00 -2.89290443E-01  7.25487510E+00
  2    2    2      O    8   --   1.07157974E+02  9.23436991E+00 -6.94650304E-02  7.26674329E+00
  3    3    3      O    8   --   9.59776435E+01  9.26522400E+00 -1.04085433E-01  7.26421539E+00
  4    4    4      O    8   --   1.05602699E+02  9.27365168E+00  1.88078420E-02  7.28114901E+00
  5    5    5      O    8   --   1.06547325E+02  9.28746435E+00 -9.77227393E-02  7.28762469E+00
  6    6    6      O    8   --   1.06737563E+02  9.28169100E+00 -1.34770654E+00  7.27992779E+00
  7    7    7      O    8   --   1.05690170E+02  9.31580524E+00 -5.45364686E-01  7.28416849E+00
  8    8    8      O    8   --   1.06273783E+02  9.29424294E+00 -2.58824938E-01  7.28968203E+00
  9    9    9      O    8   --   1.06887076E+02  9.28112680E+00  1.61470188E+00  7.28555134E+00
  10   10   10     O    8   --   1.12163724E+02  9.22981641E+00 -1.15802859E-01  7.23237499E+00
  11   11   11     O    8   --   9.87041994E+01  9.24076207E+00 -5.83604298E-01  7.26061259E+00
  12   12   12     O    8   --   1.19437377E+02  9.31107484E+00  3.07088706E-01  7.25034484E+00
  13   13   13     O    8   --   1.04843748E+02  9.26670294E+00 -9.56004287E-01  7.24933981E+00
  14   14   14     O    8   --   9.76628761E+01  9.24838417E+00 -2.70742512E-01  7.24338503E+00
  15   15   15     O    8   --   1.09171678E+02  9.26505035E+00  1.10401197E+00  7.25685490E+00
  16   16   16     O    8   --   1.04876339E+02  9.27083931E+00  7.56191066E-01  7.27009261E+00
  17   17   17     O    8   --   1.06489648E+02  9.32423648E+00 -4.28684787E-01  7.27874515E+00
  18   18   18     O    8   --   1.07317030E+02  9.29821113E+00 -6.10055293E-01  7.28551880E+00
  19   19   19     O    8   --   1.06221267E+02  9.24248448E+00 -4.97478646E-01  7.27497519E+00
  20   20   20     O    8   --   1.07181503E+02  9.28289482E+00 -2.40465929E-01  7.27975443E+00
  21   21   21     O    8   --   1.08023622E+02  9.27857295E+00  1.68012157E+00  7.28414520E+00
  22   22   22     O    8   --   1.11277352E+02  9.23403418E+00  2.14156226E+00  7.24241994E+00
  23   23   23     O    8   --   8.95237089E+01  9.14059702E+00 -5.59314008E-01  7.16374198E+00
  24   24   24     O    8   --   1.01778421E+02  9.31999681E+00  5.89539861E-01  7.24884576E+00
  25   25   25     O    8   --   1.07305734E+02  9.33801087E+00 -2.16197360E-01  7.24113145E+00
  26   26   26     O    8   --   9.05561071E+01  9.14813568E+00 -1.71582305E+00  7.16868512E+00
  27   27   27     O    8   --   9.15432727E+01  9.18632663E+00  1.82261719E+00  7.16465574E+00
  28   28   28     O    8   --   1.06769954E+02  9.30873793E+00  8.71277525E-01  7.28025808E+00
  29   29   29     O    8   --   1.06583254E+02  9.26309882E+00  7.45508730E-01  7.28833015E+00
  30   30   30     O    8   --   1.05920595E+02  9.33376482E+00  3.20311090E-01  7.26815641E+00
  31   31   31     O    8   --   1.04934137E+02  9.41889196E+00 -1.13857463E+00  7.27081384E+00
  32   32   32     O    8   --   1.08245637E+02  9.31527198E+00  2.38271442E+00  7.28113419E+00
  33   33   33     O    8   --   1.06534673E+02  9.23692455E+00 -3.02824296E-01  7.26510417E+00
  34   34   34     O    8   --   9.34567286E+01  9.25421502E+00  6.42630516E-01  7.26632503E+00
  35   35   35     O    8   --   1.11667086E+02  9.23438649E+00 -8.37673383E-01  7.24118292E+00
  36   36   36     O    8   --   9.00212908E+01  9.15799643E+00  2.31518911E+00  7.17117742E+00
  37   37   37     K    19  --   1.25350915E+02  1.80431633E+01 -1.73530656E+00  8.13620632E+00
  38   38   38     K    19  --   1.34529729E+02  1.77153724E+01 -3.02640562E+00  8.13323189E+00
  39   39   39     K    19  --   1.24312822E+02  1.85758757E+01 -8.63947767E-01  8.13825531E+00
  40   40   40     K    19  --   1.24903246E+02  2.03879246E+01 -9.15729899E+00  8.13707543E+00
  41   41   41     K    19  --   1.24666695E+02  1.81983249E+01  3.26829662E+00  8.13756838E+00
  42   42   42     K    19  --   1.24494036E+02  1.77147121E+01 -1.23715767E+00  8.13736613E+00
  43   43   43     K    19  --   1.28451038E+02  1.76467161E+01 -6.08317217E+00  8.13985468E+00
  44   44   44     K    19  --   1.23846063E+02  1.80812730E+01  6.84424866E+00  8.13944387E+00
  45   45   45     Sb   51  --   6.43876681E+01  4.74181966E+01 -4.42006240E-01  1.20123484E+01
  46   46   46     Sb   51  --   6.42716140E+01  4.65185348E+01  2.28822645E-01  1.20154325E+01
  47   47   47     Sb   51  --   6.43991629E+01  4.63444320E+01 -1.46381245E-01  1.20211976E+01
  48   48   48     Sb   51  --   6.35834170E+01  4.66035515E+01  1.71366981E-01  1.20209085E+01
  49   49   49     Sb   51  --   6.39983304E+01  4.63803859E+01  6.10709902E-01  1.20157418E+01
  50   50   50     Sb   51  --   6.37877328E+01  4.62247199E+01  8.36484915E-01  1.20104915E+01
  51   51   51     Sb   51  --   6.34389994E+01  4.62617437E+01 -1.97143395E-01  1.20105091E+01
  52   52   52     Sb   51  --   6.39310488E+01  4.96925854E+01 -3.73517090E-01  1.20182989E+01
  53   53   53     Sb   51  --   6.41460997E+01  4.64238258E+01 -1.82180320E-01  1.20100090E+01
  54   54   54     Sb   51  --   6.44103681E+01  4.67766102E+01  1.38180210E-01  1.20049016E+01
  55   55   55     Sb   51  --   6.34629812E+01  4.66719299E+01 -7.81377082E-01  1.20164922E+01
  56   56   56     Sb   51  --   6.37346228E+01  4.63217239E+01 -3.54939203E-01  1.20114063E+01
  57   57   57     Au   79  --   1.91015049E+02  7.61267702E+01  1.03537593E+01  1.85457715E+01
  58   58   58     Au   79  --   1.75183303E+02  7.99497376E+01  8.49005528E+00  1.85693196E+01
  59   59   59     Tl   81  --   1.89213092E+02  7.52508587E+01 -1.64725464E+00  1.41856772E+01
  60   60   60     Tl   81  --   1.77028215E+02  7.51519870E+01 -1.08404052E+01  1.42104526E+01
------------------------------------------------------------------------------------------------
  Sum                            6.27433663E+03  1.34808825E+03  1.76498816E-11  5.36000003E+02
```

critic2 took 17.0 s, reading the grids included, with 16 threads (Intel(R) Xeon(R) Processor).

The basins hold 536.000 of the cell's 536 valence electrons, and fill 929.76 of its 929.76 Å³. An atom's charge is the valence count that the calculation gives it, less the electrons N in its basin. Its radius is that of a sphere of the basin's volume.

| Site | Atoms | Fractional position | Valence | N | Charge (e) | Volume (Å³) | Radius (Å) |
| --- | --- | --- | --- | --- | --- | --- | --- |
| K1 | 1 | 0.367 0.046 0.540 | 9 | 8.136 | +0.864 | 18.58 | 1.64 |
| K2 | 1 | 0.085 0.033 0.012 | 9 | 8.133 | +0.867 | 19.94 | 1.68 |
| K3 | 1 | 0.008 0.682 0.465 | 9 | 8.138 | +0.862 | 18.42 | 1.64 |
| K4 | 1 | 0.666 0.006 0.463 | 9 | 8.137 | +0.863 | 18.51 | 1.64 |
| K5 | 1 | 0.024 0.369 0.536 | 9 | 8.138 | +0.862 | 18.47 | 1.64 |
| K6 | 1 | 0.333 0.352 0.462 | 9 | 8.137 | +0.863 | 18.45 | 1.64 |
| K7 | 1 | 0.768 0.636 0.007 | 9 | 8.140 | +0.860 | 19.03 | 1.66 |
| K8 | 1 | 0.697 0.704 0.537 | 9 | 8.139 | +0.861 | 18.35 | 1.64 |
| Tl1 | 1 | 0.503 0.844 0.035 | 15 | 14.186 | +0.814 | 28.04 | 1.88 |
| Tl2 | 1 | 0.524 0.191 0.961 | 15 | 14.210 | +0.790 | 26.23 | 1.84 |
| Sb1 | 1 | 0.773 0.447 0.740 | 15 | 12.012 | +2.988 | 9.54 | 1.32 |
| Sb2 | 1 | 0.933 0.947 0.265 | 15 | 12.015 | +2.985 | 9.52 | 1.31 |
| Sb3 | 1 | 0.107 0.778 0.749 | 15 | 12.021 | +2.979 | 9.54 | 1.32 |
| Sb4 | 1 | 0.600 0.608 0.255 | 15 | 12.021 | +2.979 | 9.42 | 1.31 |
| Sb5 | 1 | 0.436 0.776 0.741 | 15 | 12.016 | +2.984 | 9.48 | 1.31 |
| Sb6 | 1 | 0.595 0.276 0.258 | 15 | 12.011 | +2.989 | 9.45 | 1.31 |
| Sb7 | 1 | 0.772 0.107 0.747 | 15 | 12.011 | +2.989 | 9.40 | 1.31 |
| Sb8 | 1 | 0.263 0.945 0.255 | 15 | 12.018 | +2.982 | 9.47 | 1.31 |
| Sb9 | 1 | 0.100 0.106 0.741 | 15 | 12.010 | +2.990 | 9.51 | 1.31 |
| Sb10 | 1 | 0.260 0.613 0.255 | 15 | 12.005 | +2.995 | 9.54 | 1.32 |
| Sb11 | 1 | 0.441 0.449 0.744 | 15 | 12.017 | +2.983 | 9.40 | 1.31 |
| Sb12 | 1 | 0.922 0.269 0.252 | 15 | 12.011 | +2.989 | 9.44 | 1.31 |
| Au1 | 1 | 0.957 0.400 0.998 | 19 | 18.546 | +0.454 | 28.31 | 1.89 |
| Au2 | 1 | 0.306 0.432 0.996 | 19 | 18.569 | +0.431 | 25.96 | 1.84 |
| O1 | 1 | 0.970 0.112 0.169 | 6 | 7.255 | -1.255 | 17.00 | 1.60 |
| O2 | 1 | 0.025 0.841 0.169 | 6 | 7.267 | -1.267 | 15.88 | 1.56 |
| O3 | 1 | 0.695 0.785 0.170 | 6 | 7.264 | -1.264 | 14.22 | 1.50 |
| O4 | 1 | 0.004 0.875 0.652 | 6 | 7.281 | -1.281 | 15.65 | 1.55 |
| O5 | 1 | 0.270 0.815 0.652 | 6 | 7.288 | -1.288 | 15.79 | 1.56 |
| O6 | 1 | 0.941 0.547 0.652 | 6 | 7.280 | -1.280 | 15.82 | 1.56 |
| O7 | 1 | 0.168 0.044 0.354 | 6 | 7.284 | -1.284 | 15.66 | 1.55 |
| O8 | 1 | 0.897 0.113 0.353 | 6 | 7.290 | -1.290 | 15.75 | 1.55 |
| O9 | 1 | 0.829 0.776 0.354 | 6 | 7.286 | -1.286 | 15.84 | 1.56 |
| O10 | 1 | 0.268 0.732 0.834 | 6 | 7.232 | -1.232 | 16.62 | 1.58 |
| O11 | 1 | 0.215 0.017 0.835 | 6 | 7.261 | -1.261 | 14.63 | 1.52 |
| O12 | 1 | 0.929 0.680 0.834 | 6 | 7.250 | -1.250 | 17.70 | 1.62 |
| O13 | 1 | 0.644 0.451 0.168 | 6 | 7.249 | -1.249 | 15.54 | 1.55 |
| O14 | 1 | 0.684 0.161 0.167 | 6 | 7.243 | -1.243 | 14.47 | 1.51 |
| O15 | 1 | 0.357 0.119 0.167 | 6 | 7.257 | -1.257 | 16.18 | 1.57 |
| O16 | 1 | 0.677 0.214 0.655 | 6 | 7.270 | -1.270 | 15.54 | 1.55 |
| O17 | 1 | 0.936 0.146 0.652 | 6 | 7.279 | -1.279 | 15.78 | 1.56 |
| O18 | 1 | 0.605 0.878 0.651 | 6 | 7.285 | -1.285 | 15.90 | 1.56 |
| O19 | 1 | 0.833 0.378 0.346 | 6 | 7.275 | -1.275 | 15.74 | 1.55 |
| O20 | 1 | 0.559 0.441 0.349 | 6 | 7.280 | -1.280 | 15.88 | 1.56 |
| O21 | 1 | 0.497 0.107 0.350 | 6 | 7.284 | -1.284 | 16.01 | 1.56 |
| O22 | 1 | 0.935 0.065 0.834 | 6 | 7.242 | -1.242 | 16.49 | 1.58 |
| O23 | 1 | 0.885 0.349 0.836 | 6 | 7.164 | -1.164 | 13.27 | 1.47 |
| O24 | 1 | 0.597 0.013 0.832 | 6 | 7.249 | -1.249 | 15.08 | 1.53 |
| O25 | 1 | 0.305 0.784 0.166 | 6 | 7.241 | -1.241 | 15.90 | 1.56 |
| O26 | 1 | 0.357 0.504 0.160 | 6 | 7.169 | -1.169 | 13.42 | 1.47 |
| O27 | 1 | 0.019 0.449 0.161 | 6 | 7.165 | -1.165 | 13.57 | 1.48 |
| O28 | 1 | 0.334 0.542 0.650 | 6 | 7.280 | -1.280 | 15.82 | 1.56 |
| O29 | 1 | 0.600 0.475 0.648 | 6 | 7.288 | -1.288 | 15.79 | 1.56 |
| O30 | 1 | 0.272 0.216 0.656 | 6 | 7.268 | -1.268 | 15.70 | 1.55 |
| O31 | 1 | 0.492 0.701 0.344 | 6 | 7.271 | -1.271 | 15.55 | 1.55 |
| O32 | 1 | 0.228 0.776 0.348 | 6 | 7.281 | -1.281 | 16.04 | 1.56 |
| O33 | 1 | 0.158 0.439 0.340 | 6 | 7.265 | -1.265 | 15.79 | 1.56 |
| O34 | 1 | 0.599 0.396 0.830 | 6 | 7.266 | -1.266 | 13.85 | 1.49 |
| O35 | 1 | 0.551 0.682 0.832 | 6 | 7.241 | -1.241 | 16.55 | 1.58 |
| O36 | 1 | 0.265 0.350 0.835 | 6 | 7.171 | -1.171 | 13.34 | 1.47 |

For an error bar the charges were found again in r²SCAN with lighter settings: 500 eV, a 2×2×1 mesh, a grid of 120×120×160 points and no rVV10.

```
* Integrated atomic properties
# Integrable properties 1 to 4
# Id   cp   ncp   Name  Z   mult     Volume            Pop             Lap          electrons
  1    1    1      O    8   --   1.14586796E+02  9.26493995E+00  1.06088732E-01  7.25477775E+00
  2    2    2      O    8   --   1.07052517E+02  9.47796716E+00 -2.26904912E+00  7.26652862E+00
  3    3    3      O    8   --   9.59050043E+01  9.27390921E+00 -7.88603657E-01  7.26450705E+00
  4    4    4      O    8   --   1.05423958E+02  9.23784531E+00 -8.71900428E-01  7.28080247E+00
  5    5    5      O    8   --   1.06384647E+02  9.24398201E+00 -1.97873641E+00  7.28735277E+00
  6    6    6      O    8   --   1.06646175E+02  9.25960512E+00  3.86585191E+00  7.28009319E+00
  7    7    7      O    8   --   1.05547067E+02  9.25202381E+00  7.15433458E-02  7.28410111E+00
  8    8    8      O    8   --   1.06135401E+02  9.23562802E+00 -1.97916575E+00  7.29002486E+00
  9    9    9      O    8   --   1.06818646E+02  9.22593243E+00 -1.08666442E+00  7.28544242E+00
  10   10   10     O    8   --   1.12116016E+02  9.18962967E+00  3.76458563E-01  7.23241707E+00
  11   11   11     O    8   --   9.86093862E+01  9.23825676E+00  3.38940575E+00  7.26061670E+00
  12   12   12     O    8   --   1.19359293E+02  9.19489005E+00  5.52583831E-01  7.25035164E+00
  13   13   13     O    8   --   1.04801830E+02  9.29239195E+00  2.49815534E+00  7.24982315E+00
  14   14   14     O    8   --   9.75623334E+01  9.24640234E+00  2.92673686E+00  7.24321430E+00
  15   15   15     O    8   --   1.09111841E+02  9.26104413E+00 -3.15559483E+00  7.25718109E+00
  16   16   16     O    8   --   1.04677582E+02  9.24341942E+00  2.90548984E-01  7.26987941E+00
  17   17   17     O    8   --   1.06342150E+02  9.25746846E+00 -3.37742558E-01  7.27862446E+00
  18   18   18     O    8   --   1.07221443E+02  9.26709877E+00 -1.63261907E+00  7.28530120E+00
  19   19   19     O    8   --   1.06014377E+02  9.21875534E+00 -1.39629278E+00  7.27452861E+00
  20   20   20     O    8   --   1.07059402E+02  9.36091101E+00  6.53849201E-01  7.27919584E+00
  21   21   21     O    8   --   1.07930279E+02  9.34537306E+00  5.72726137E+00  7.28413435E+00
  22   22   22     O    8   --   1.11219451E+02  9.18150616E+00  1.74146338E+00  7.24276206E+00
  23   23   23     O    8   --   8.95232614E+01  9.16496719E+00  3.65398659E+00  7.16404732E+00
  24   24   24     O    8   --   1.01729703E+02  9.24412382E+00 -2.91794942E-02  7.24902487E+00
  25   25   25     O    8   --   1.07204903E+02  9.18508300E+00  2.39709716E-01  7.24110127E+00
  26   26   26     O    8   --   9.05594181E+01  9.10717986E+00  2.89865573E-01  7.16921877E+00
  27   27   27     O    8   --   9.14890635E+01  9.13521035E+00  9.86090982E-01  7.16470582E+00
  28   28   28     O    8   --   1.06596656E+02  9.53837287E+00 -2.15510175E+00  7.28017830E+00
  29   29   29     O    8   --   1.06435706E+02  9.32601932E+00  7.51753758E-01  7.28849381E+00
  30   30   30     O    8   --   1.05833692E+02  9.29434201E+00 -2.14328162E+00  7.26793107E+00
  31   31   31     O    8   --   1.04759207E+02  9.51556353E+00 -3.51719592E+00  7.27085370E+00
  32   32   32     O    8   --   1.08099737E+02  9.24105187E+00  2.39381004E+00  7.28077352E+00
  33   33   33     O    8   --   1.06446290E+02  9.22211772E+00  3.62093485E-01  7.26526675E+00
  34   34   34     O    8   --   9.33748596E+01  9.26528445E+00  1.38621360E+00  7.26600053E+00
  35   35   35     O    8   --   1.11607352E+02  9.28886045E+00  2.25613207E+00  7.24100700E+00
  36   36   36     O    8   --   9.00298553E+01  9.19408258E+00 -7.35733879E-01  7.17108977E+00
  37   37   37     K    19  --   1.25502070E+02  1.73024772E+01  3.20185581E+00  8.13582902E+00
  38   38   38     K    19  --   1.34749114E+02  1.89790633E+01 -1.70647635E-02  8.13276043E+00
  39   39   39     K    19  --   1.24525576E+02  1.78816236E+01  3.30835746E-01  8.13814235E+00
  40   40   40     K    19  --   1.25120584E+02  2.00882387E+01 -7.30304669E+00  8.13682173E+00
  41   41   41     K    19  --   1.24876129E+02  1.78041093E+01  3.97786713E+00  8.13732882E+00
  42   42   42     K    19  --   1.24654538E+02  1.92929359E+01  3.08977848E+00  8.13697575E+00
  43   43   43     K    19  --   1.28522839E+02  1.94829815E+01 -9.13794763E-01  8.13902052E+00
  44   44   44     K    19  --   1.24058304E+02  1.80414106E+01  9.08748486E-01  8.13929741E+00
  45   45   45     Sb   51  --   6.45768569E+01  4.57838358E+01  3.61243192E-01  1.20122121E+01
  46   46   46     Sb   51  --   6.44764676E+01  4.60184516E+01  6.19209432E-01  1.20161357E+01
  47   47   47     Sb   51  --   6.46111744E+01  4.61995736E+01  1.50314471E+00  1.20225389E+01
  48   48   48     Sb   51  --   6.37510321E+01  6.67624389E+01  1.54806042E-01  1.20211749E+01
  49   49   49     Sb   51  --   6.42203753E+01  4.58988784E+01 -1.01831646E+00  1.20175186E+01
  50   50   50     Sb   51  --   6.40023570E+01  4.67478285E+01 -1.15434096E+01  1.20112862E+01
  51   51   51     Sb   51  --   6.36258513E+01  4.57748145E+01  8.61594155E-01  1.20112391E+01
  52   52   52     Sb   51  --   6.41460009E+01  4.66298795E+01  2.51646755E-03  1.20192731E+01
  53   53   53     Sb   51  --   6.43472991E+01  4.58524238E+01 -3.44249903E-01  1.20108036E+01
  54   54   54     Sb   51  --   6.45958531E+01  4.61548131E+01  8.15938011E-01  1.20051264E+01
  55   55   55     Sb   51  --   6.36561343E+01  7.21103709E+01 -9.17192168E+00  1.20174385E+01
  56   56   56     Sb   51  --   6.39272688E+01  4.58219660E+01 -4.64410102E-01  1.20119730E+01
  57   57   57     Au   79  --   1.90905816E+02  7.86458308E+01 -1.33689240E+01  1.85449428E+01
  58   58   58     Au   79  --   1.75025870E+02  7.29057040E+01 -3.91442423E+01  1.85682527E+01
  59   59   59     Tl   81  --   1.89239740E+02  7.39561704E+01 -1.00526021E+01  1.41838809E+01
  60   60   60     Tl   81  --   1.77004079E+02  1.02131643E+02  6.70717034E+01  1.42086795E+01
------------------------------------------------------------------------------------------------
  Sum                            6.27433663E+03  1.40975870E+03 -2.66595634E-11  5.36000005E+02
```

critic2 took 9.3 s, reading the grids included, with 16 threads (Intel(R) Xeon(R) Processor).

Then they were found with those settings in the hybrid HSE06.

```
       N       E                     dE             d eps       ncg     rms          rms(c)
DAV:   1    -0.435526496537E+03   -0.43553E+03   -0.81610E+00  4224   0.182E+01    0.708E+00
DAV:   2    -0.435656131040E+03   -0.12963E+00   -0.10212E+00  4600   0.715E+00    0.532E+00
DAV:   3    -0.435668443997E+03   -0.12313E-01   -0.17537E-01  4120   0.270E+00    0.428E+00
DAV:   4    -0.435671585875E+03   -0.31419E-02   -0.67344E-02  3216   0.176E+00    0.321E+00
DAV:   5    -0.435673765357E+03   -0.21795E-02   -0.28879E-02  2856   0.117E+00    0.256E+00
DAV:   6    -0.435674220953E+03   -0.45560E-03   -0.98606E-03  2352   0.933E-01    0.194E+00
DAV:   7    -0.435673952921E+03    0.26803E-03   -0.19211E-03  1464   0.709E-01    0.153E+00
DAV:   8    -0.435673786584E+03    0.16634E-03   -0.14068E-03  1440   0.610E-01    0.120E+00
DAV:   9    -0.435673726905E+03    0.59679E-04   -0.12230E-03  1440   0.576E-01    0.914E-01
DAV:  10    -0.435673734906E+03   -0.80013E-05   -0.11416E-03  1440   0.551E-01    0.695E-01
DAV:  11    -0.435673781802E+03   -0.46896E-04   -0.10585E-03  1440   0.533E-01    0.523E-01
DAV:  12    -0.435673847958E+03   -0.66156E-04   -0.97602E-04  1368   0.519E-01    0.399E-01
DAV:  13    -0.435673922725E+03   -0.74767E-04   -0.90909E-04  1368   0.493E-01    0.302E-01
DAV:  14    -0.435673998660E+03   -0.75935E-04   -0.83151E-04  1344   0.492E-01
   1 F= -.43567400E+03 E0= -.43567400E+03  d E =-.389938E-36
```

```
* Integrated atomic properties
# Integrable properties 1 to 4
# Id   cp   ncp   Name  Z   mult     Volume            Pop             Lap          electrons
  1    1    1      O    8   --   1.14823441E+02  9.27262087E+00  2.38814053E-01  7.26234212E+00
  2    2    2      O    8   --   1.07177941E+02  9.48502340E+00 -2.27694977E+00  7.27342562E+00
  3    3    3      O    8   --   9.61219089E+01  9.28409345E+00 -1.19542994E+00  7.27441728E+00
  4    4    4      O    8   --   1.05477450E+02  9.24415182E+00 -8.52327235E-01  7.28670511E+00
  5    5    5      O    8   --   1.06448333E+02  9.25068623E+00 -1.88825376E+00  7.29359978E+00
  6    6    6      O    8   --   1.06689822E+02  9.26593717E+00  3.52464342E+00  7.28598813E+00
  7    7    7      O    8   --   1.05599667E+02  9.25829117E+00  1.11241044E-01  7.28995675E+00
  8    8    8      O    8   --   1.06204356E+02  9.24189062E+00 -1.96861813E+00  7.29590226E+00
  9    9    9      O    8   --   1.06878887E+02  9.23210364E+00 -1.13986973E+00  7.29124467E+00
  10   10   10     O    8   --   1.12539972E+02  9.20028687E+00  3.52629744E-01  7.24285189E+00
  11   11   11     O    8   --   9.88378627E+01  9.24884472E+00  3.69915883E+00  7.27092637E+00
  12   12   12     O    8   --   1.19554420E+02  9.20251168E+00  4.87044484E-01  7.25781421E+00
  13   13   13     O    8   --   1.05101819E+02  9.30277572E+00  1.80296910E+00  7.25994272E+00
  14   14   14     O    8   --   9.79015558E+01  9.25877696E+00  3.35544634E+00  7.25529708E+00
  15   15   15     O    8   --   1.09310665E+02  9.27028314E+00 -3.64085151E+00  7.26619028E+00
  16   16   16     O    8   --   1.04752358E+02  9.25050066E+00  3.12545370E-01  7.27650461E+00
  17   17   17     O    8   --   1.06404333E+02  9.26416545E+00 -2.09389176E-01  7.28484718E+00
  18   18   18     O    8   --   1.07266800E+02  9.27334411E+00 -1.65735008E+00  7.29112113E+00
  19   19   19     O    8   --   1.06071203E+02  9.22547027E+00 -1.33245730E+00  7.28081816E+00
  20   20   20     O    8   --   1.07118352E+02  9.36733603E+00  1.50290046E+00  7.28526843E+00
  21   21   21     O    8   --   1.07990712E+02  9.35170405E+00  5.98666508E+00  7.29012295E+00
  22   22   22     O    8   --   1.11509602E+02  9.18994482E+00  1.57769463E+00  7.25091878E+00
  23   23   23     O    8   --   8.99184686E+01  9.17951033E+00  3.96219973E+00  7.17819689E+00
  24   24   24     O    8   --   1.02026684E+02  9.25560727E+00 -2.86269270E-01  7.26025219E+00
  25   25   25     O    8   --   1.07612728E+02  9.19557836E+00  3.12021065E-01  7.25141944E+00
  26   26   26     O    8   --   9.09788964E+01  9.12194680E+00  2.30248119E-01  7.18361496E+00
  27   27   27     O    8   --   9.18898737E+01  9.14955388E+00  1.10207895E+00  7.17867326E+00
  28   28   28     O    8   --   1.06665423E+02  9.54485768E+00 -1.64573858E+00  7.28628663E+00
  29   29   29     O    8   --   1.06494667E+02  9.33208060E+00  1.11365343E+00  7.29418174E+00
  30   30   30     O    8   --   1.05916154E+02  9.30124564E+00 -2.21497441E+00  7.27442148E+00
  31   31   31     O    8   --   1.04838234E+02  9.52224993E+00 -3.65850050E+00  7.27724408E+00
  32   32   32     O    8   --   1.08167905E+02  9.24756770E+00  2.39114902E+00  7.28688173E+00
  33   33   33     O    8   --   1.06504689E+02  9.22911481E+00  3.72334818E-01  7.27180230E+00
  34   34   34     O    8   --   9.36163367E+01  9.27567449E+00  1.38856134E+00  7.27604696E+00
  35   35   35     O    8   --   1.11874484E+02  9.29889029E+00  2.07324332E+00  7.25076430E+00
  36   36   36     O    8   --   9.04180768E+01  9.20871132E+00 -7.29185620E-01  7.18534345E+00
  37   37   37     K    19  --   1.25594439E+02  1.72981609E+01  3.35965543E+00  8.13182825E+00
  38   38   38     K    19  --   1.35126971E+02  1.89758682E+01  1.94491850E+00  8.13033410E+00
  39   39   39     K    19  --   1.24599360E+02  1.78771675E+01  3.42103900E-01  8.13395295E+00
  40   40   40     K    19  --   1.25205230E+02  2.00840112E+01 -7.41149427E+00  8.13269984E+00
  41   41   41     K    19  --   1.24953294E+02  1.77996239E+01  4.03179144E+00  8.13307483E+00
  42   42   42     K    19  --   1.24733003E+02  1.92886637E+01  2.75633442E+00  8.13285667E+00
  43   43   43     K    19  --   1.28788708E+02  1.94797716E+01 -2.35173859E+00  8.13648675E+00
  44   44   44     K    19  --   1.24128282E+02  1.80368629E+01  1.17596336E+00  8.13501859E+00
  45   45   45     Sb   51  --   6.42192105E+01  4.57678092E+01  5.84690101E-01  1.19964272E+01
  46   46   46     Sb   51  --   6.41339015E+01  4.60030893E+01  5.73866155E-01  1.20011494E+01
  47   47   47     Sb   51  --   6.42530199E+01  4.61841094E+01  1.46614937E+00  1.20073822E+01
  48   48   48     Sb   51  --   6.34035165E+01  6.67465763E+01  9.26597094E-02  1.20056286E+01
  49   49   49     Sb   51  --   6.38842431E+01  4.58835538E+01 -9.70064336E-01  1.20025221E+01
  50   50   50     Sb   51  --   6.36733222E+01  4.67328542E+01 -1.15130992E+01  1.19965751E+01
  51   51   51     Sb   51  --   6.32858490E+01  4.57593728E+01  8.54012281E-01  1.19960893E+01
  52   52   52     Sb   51  --   6.38022997E+01  4.66146645E+01  1.22184805E-03  1.20044083E+01
  53   53   53     Sb   51  --   6.39964764E+01  4.58366185E+01 -3.45323186E-01  1.19953062E+01
  54   54   54     Sb   51  --   6.42110472E+01  4.61376779E+01  7.57378559E-01  1.19884435E+01
  55   55   55     Sb   51  --   6.33183361E+01  7.20946612E+01 -1.04579990E+01  1.20023186E+01
  56   56   56     Sb   51  --   6.35797282E+01  4.58063380E+01 -5.31293333E-01  1.19966178E+01
  57   57   57     Au   79  --   1.89655029E+02  7.86242508E+01 -1.31147686E+01  1.85249553E+01
  58   58   58     Au   79  --   1.73951737E+02  7.28840945E+01 -3.72352251E+01  1.85477601E+01
  59   59   59     Tl   81  --   1.88663019E+02  7.39323093E+01 -1.01234096E+01  1.41615192E+01
  60   60   60     Tl   81  --   1.76472526E+02  1.02106873E+02  6.49125929E+01  1.41853146E+01
------------------------------------------------------------------------------------------------
  Sum                            6.27433663E+03  1.40975831E+03 -7.58006991E-11  5.36000005E+02
```

The error bar is the root of the sum of the squares of the two changes in each element's mean. It covers the settings and the choice between these two functionals, and not the choice of how to divide space.

| Element | First run (e) | Lighter settings (e) | HSE06 (e) | ± |
| --- | --- | --- | --- | --- |
| K | +0.863 | +0.863 | +0.867 | 0.004 |
| Tl | +0.802 | +0.804 | +0.827 | 0.023 |
| Sb | +2.986 | +2.985 | +3.001 | 0.015 |
| Au | +0.442 | +0.443 | +0.464 | 0.020 |
| O | -1.256 | -1.256 | -1.264 | 0.008 |

Hirshfeld's rule divides space otherwise. It shares the density at each point among the atoms in proportion to their free, neutral densities, and usually gives smaller charges. Here it was applied to the smooth valence density of the first run.

```
* Integrated atomic properties
# Integrable properties 1 to 4
# Id   cp   ncp   Name  Z   mult     Volume            Pop             Lap          electrons
  1    1    1      O    8   --   6.72367758E+01  8.30880657E+00 -2.32604380E+00  6.33221541E+00
  2    2    2      O    8   --   6.46596327E+01  8.31350754E+00 -2.36688562E+00  6.33906324E+00
  3    3    3      O    8   --   5.91466085E+01  8.33059832E+00 -2.44166514E+00  6.32211500E+00
  4    4    4      O    8   --   6.21494763E+01  8.33201472E+00 -2.44574810E+00  6.33281014E+00
  5    5    5      O    8   --   6.25041512E+01  8.34723553E+00 -2.43242794E+00  6.34089442E+00
  6    6    6      O    8   --   6.23592970E+01  8.33977214E+00 -2.43578642E+00  6.33117183E+00
  7    7    7      O    8   --   6.21406356E+01  8.37272536E+00 -2.44806987E+00  6.33448322E+00
  8    8    8      O    8   --   6.22746160E+01  8.34735141E+00 -2.44336976E+00  6.33620735E+00
  9    9    9      O    8   --   6.23507947E+01  8.33405400E+00 -2.45426491E+00  6.33187322E+00
  10   10   10     O    8   --   6.80390206E+01  8.32459667E+00 -2.31182830E+00  6.31952128E+00
  11   11   11     O    8   --   6.02840226E+01  8.31079831E+00 -2.43381240E+00  6.32331147E+00
  12   12   12     O    8   --   6.90701419E+01  8.39300094E+00 -2.35207181E+00  6.32548320E+00
  13   13   13     O    8   --   6.46122548E+01  8.34896788E+00 -2.35460663E+00  6.32447925E+00
  14   14   14     O    8   --   6.04698902E+01  8.32570908E+00 -2.40896094E+00  6.31291983E+00
  15   15   15     O    8   --   6.54582370E+01  8.34630304E+00 -2.35263618E+00  6.33104603E+00
  16   16   16     O    8   --   6.20459163E+01  8.33377362E+00 -2.43950503E+00  6.32613436E+00
  17   17   17     O    8   --   6.25334579E+01  8.38413407E+00 -2.43072114E+00  6.33186877E+00
  18   18   18     O    8   --   6.25346920E+01  8.35453525E+00 -2.44393669E+00  6.33520128E+00
  19   19   19     O    8   --   6.26849248E+01  8.30806000E+00 -2.42366667E+00  6.33388069E+00
  20   20   20     O    8   --   6.26101592E+01  8.34023460E+00 -2.43462125E+00  6.33033023E+00
  21   21   21     O    8   --   6.28891812E+01  8.33724888E+00 -2.43623566E+00  6.33624098E+00
  22   22   22     O    8   --   6.71702759E+01  8.32762900E+00 -2.30596468E+00  6.32869370E+00
  23   23   23     O    8   --   5.72861221E+01  8.25084096E+00 -2.33039793E+00  6.26695980E+00
  24   24   24     O    8   --   6.12512523E+01  8.39319258E+00 -2.41787464E+00  6.31411101E+00
  25   25   25     O    8   --   6.32155103E+01  8.41555510E+00 -2.39455958E+00  6.31063432E+00
  26   26   26     O    8   --   5.69499678E+01  8.25605857E+00 -2.35051325E+00  6.26992668E+00
  27   27   27     O    8   --   5.76174232E+01  8.29325827E+00 -2.34075238E+00  6.26451975E+00
  28   28   28     O    8   --   6.26576562E+01  8.36867332E+00 -2.43564212E+00  6.33348030E+00
  29   29   29     O    8   --   6.22314916E+01  8.31394460E+00 -2.44989644E+00  6.33249288E+00
  30   30   30     O    8   --   6.21111874E+01  8.39260026E+00 -2.44701427E+00  6.31991987E+00
  31   31   31     O    8   --   6.18997722E+01  8.47780361E+00 -2.45340442E+00  6.32266362E+00
  32   32   32     O    8   --   6.28594696E+01  8.37153244E+00 -2.43644152E+00  6.33066876E+00
  33   33   33     O    8   --   6.22830844E+01  8.29922999E+00 -2.43327833E+00  6.32033480E+00
  34   34   34     O    8   --   5.81991065E+01  8.32173934E+00 -2.43631289E+00  6.32636334E+00
  35   35   35     O    8   --   6.70048049E+01  8.31982993E+00 -2.34344123E+00  6.31953762E+00
  36   36   36     O    8   --   5.69087818E+01  8.26197816E+00 -2.35188410E+00  6.26835731E+00
  37   37   37     K    19  --   1.78533596E+02  1.86264614E+01  1.99992887E+00  8.71242025E+00
  38   38   38     K    19  --   2.03114246E+02  1.83502293E+01  2.13036771E+00  8.75856676E+00
  39   39   39     K    19  --   1.78573384E+02  1.91609543E+01  2.00644081E+00  8.71644769E+00
  40   40   40     K    19  --   1.78150767E+02  2.09704846E+01  1.99013887E+00  8.71258429E+00
  41   41   41     K    19  --   1.79164840E+02  1.87828291E+01  2.00890837E+00  8.71521478E+00
  42   42   42     K    19  --   1.78414225E+02  1.82969214E+01  1.99905999E+00  8.71262679E+00
  43   43   43     K    19  --   1.89969143E+02  1.82867224E+01  2.12871060E+00  8.76858325E+00
  44   44   44     K    19  --   1.77357851E+02  1.86641012E+01  1.99744717E+00  8.71527202E+00
  45   45   45     Sb   51  --   1.48715979E+02  4.96861367E+01  5.50494996E+00  1.43048617E+01
  46   46   46     Sb   51  --   1.48029695E+02  4.87846153E+01  5.44018917E+00  1.43069869E+01
  47   47   47     Sb   51  --   1.50013888E+02  4.86219328E+01  5.50941590E+00  1.43232667E+01
  48   48   48     Sb   51  --   1.43310026E+02  4.88878558E+01  5.53106644E+00  1.43304189E+01
  49   49   49     Sb   51  --   1.48426137E+02  4.86588933E+01  5.50316282E+00  1.43173936E+01
  50   50   50     Sb   51  --   1.47683252E+02  4.85049040E+01  5.50445679E+00  1.43141595E+01
  51   51   51     Sb   51  --   1.46609926E+02  4.85534913E+01  5.58448475E+00  1.43268248E+01
  52   52   52     Sb   51  --   1.47945948E+02  5.19729197E+01  5.48776502E+00  1.43238897E+01
  53   53   53     Sb   51  --   1.47918857E+02  4.86981127E+01  5.52857057E+00  1.43089990E+01
  54   54   54     Sb   51  --   1.49447695E+02  4.90495818E+01  5.59028592E+00  1.43015410E+01
  55   55   55     Sb   51  --   1.43839300E+02  4.89597039E+01  5.54264958E+00  1.43294849E+01
  56   56   56     Sb   51  --   1.47274595E+02  4.86093563E+01  5.55922658E+00  1.43235334E+01
  57   57   57     Au   79  --   1.84661117E+02  7.63187882E+01  4.09618054E-01  1.87419905E+01
  58   58   58     Au   79  --   1.72406787E+02  8.01181825E+01  3.41952531E-01  1.87420108E+01
  59   59   59     Tl   81  --   2.25906715E+02  7.57165130E+01  1.63999880E+00  1.46564072E+01
  60   60   60     Tl   81  --   2.11168863E+02  7.56112689E+01  1.60544679E+00  1.46766037E+01
------------------------------------------------------------------------------------------------
  Sum                            6.27433663E+03  1.34808825E+03  3.76865206E-11  5.36000003E+02
```

critic2 took 44.5 s, reading the grids included, with 16 threads (Intel(R) Xeon(R) Processor).

| Element | Valence | Mean N | Hirshfeld charge (e) | Bader charge (e) |
| --- | --- | --- | --- | --- |
| K | 9 | 8.726 | +0.274 | +0.863 |
| Tl | 15 | 14.666 | +0.333 | +0.802 |
| Sb | 15 | 14.318 | +0.682 | +2.986 |
| Au | 19 | 18.742 | +0.258 | +0.442 |
| O | 6 | 6.321 | -0.321 | -1.256 |

The nominal charges are oxidation states that were assumed with the composition, and not calculated, so they need not be this structure's. Against them the mean Bader charges are K +0.86 for +1 (86%), Tl +0.80 for +1 (80%), Sb +2.99 for +5 (60%), Au +0.44 for +1 (44%) and O -1.26 for -2 (63%).

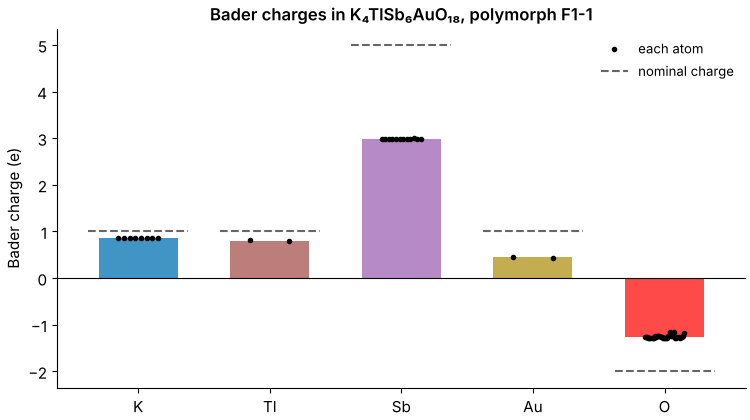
The Bader charge of each atom (dots) and each element's mean (bars), with the assumed nominal charges (dashed).

Neighbours are pairs with no third atom in the sphere that they span, and within 1.2 times either atom's nearest distance, with each distance scaled by the two covalent radii. A contact with under a fifth of the density of the densest one between the same elements is left out, as is one whose line dips twice. Along each pair's straight line the density of all electrons was interpolated, and its least value found. That lies close to the bond critical point of an unbent bond. It is low where closed shells touch, and higher where electrons are shared. Its place divides the distance into two radii.

| Pair | Distance (Å) | In the cell | Least density (e/Å³) | First radius (Å) | Second radius (Å) |
| --- | --- | --- | --- | --- | --- |
| Sb12–O1 | 1.969 | 1 | 0.887 | 1.00 | 0.96 |
| Sb11–O35 | 1.973 | 1 | 0.880 | 1.01 | 0.97 |
| Sb4–O13 | 1.976 | 1 | 0.873 | 1.01 | 0.97 |
| Sb3–O10 | 1.978 | 1 | 0.871 | 1.01 | 0.97 |
| Sb12–O14 | 1.978 | 1 | 0.870 | 1.01 | 0.97 |
| Sb7–O22 | 1.979 | 1 | 0.867 | 1.01 | 0.97 |
| Sb1–O6 | 1.980 | 1 | 0.861 | 1.01 | 0.97 |
| Sb10–O33 | 1.980 | 1 | 0.863 | 1.01 | 0.97 |
| Sb7–O24 | 1.982 | 1 | 0.854 | 1.01 | 0.97 |
| Sb10–O25 | 1.982 | 1 | 0.853 | 1.01 | 0.97 |
| Sb9–O4 | 1.983 | 1 | 0.853 | 1.01 | 0.97 |
| Sb10–O31 | 1.983 | 1 | 0.849 | 1.01 | 0.97 |
| Sb9–O30 | 1.985 | 1 | 0.851 | 1.01 | 0.97 |
| Sb10–O32 | 1.986 | 1 | 0.851 | 1.01 | 0.97 |
| Sb1–O16 | 1.988 | 1 | 0.844 | 1.01 | 0.97 |
| Sb4–O3 | 1.988 | 1 | 0.851 | 1.01 | 0.97 |
| Sb8–O2 | 1.988 | 1 | 0.847 | 1.01 | 0.97 |
| Sb9–O17 | 1.990 | 1 | 0.843 | 1.01 | 0.98 |
| Sb2–O7 | 1.992 | 1 | 0.839 | 1.02 | 0.98 |
| Sb8–O15 | 1.992 | 1 | 0.839 | 1.02 | 0.98 |
| Sb9–O22 | 1.992 | 1 | 0.845 | 1.02 | 0.98 |
| Sb11–O30 | 1.994 | 1 | 0.833 | 1.02 | 0.98 |
| Sb4–O20 | 1.995 | 1 | 0.834 | 1.02 | 0.98 |
| Sb4–O31 | 1.995 | 1 | 0.829 | 1.02 | 0.98 |
| Sb11–O28 | 1.995 | 1 | 0.834 | 1.02 | 0.98 |
| Sb2–O8 | 1.996 | 1 | 0.831 | 1.02 | 0.98 |
| Sb1–O29 | 1.997 | 1 | 0.826 | 1.02 | 0.98 |
| Sb1–O12 | 1.999 | 1 | 0.828 | 1.02 | 0.98 |
| Sb5–O5 | 1.999 | 1 | 0.826 | 1.02 | 0.98 |
| Sb5–O10 | 2.000 | 1 | 0.828 | 1.02 | 0.98 |
| Sb7–O18 | 2.000 | 1 | 0.823 | 1.02 | 0.98 |
| Sb12–O33 | 2.000 | 1 | 0.825 | 1.02 | 0.98 |
| Sb6–O15 | 2.001 | 1 | 0.826 | 1.02 | 0.98 |
| Sb6–O19 | 2.002 | 1 | 0.821 | 1.02 | 0.98 |
| Sb2–O9 | 2.003 | 1 | 0.813 | 1.02 | 0.98 |
| Sb6–O20 | 2.003 | 1 | 0.817 | 1.02 | 0.98 |
| Sb12–O19 | 2.003 | 1 | 0.822 | 1.02 | 0.98 |
| Sb3–O12 | 2.004 | 1 | 0.813 | 1.02 | 0.98 |
| Sb4–O9 | 2.004 | 1 | 0.819 | 1.02 | 0.98 |
| Sb7–O16 | 2.004 | 1 | 0.812 | 1.02 | 0.98 |
| Sb11–O29 | 2.004 | 1 | 0.811 | 1.02 | 0.98 |
| Sb6–O21 | 2.005 | 1 | 0.816 | 1.02 | 0.98 |
| Sb11–O34 | 2.005 | 1 | 0.810 | 1.02 | 0.98 |
| Sb5–O28 | 2.006 | 1 | 0.811 | 1.02 | 0.98 |
| Sb5–O18 | 2.006 | 1 | 0.807 | 1.02 | 0.98 |
| Sb8–O21 | 2.006 | 1 | 0.815 | 1.02 | 0.98 |
| Sb7–O17 | 2.008 | 1 | 0.815 | 1.02 | 0.98 |
| Sb9–O11 | 2.008 | 1 | 0.807 | 1.02 | 0.98 |
| Sb2–O2 | 2.010 | 1 | 0.810 | 1.03 | 0.98 |
| Sb2–O1 | 2.012 | 1 | 0.807 | 1.03 | 0.99 |
| Sb8–O25 | 2.012 | 1 | 0.798 | 1.03 | 0.99 |
| Sb3–O11 | 2.013 | 1 | 0.796 | 1.03 | 0.99 |
| Sb12–O8 | 2.013 | 1 | 0.802 | 1.03 | 0.99 |
| Sb6–O14 | 2.014 | 1 | 0.802 | 1.03 | 0.99 |
| Sb8–O32 | 2.014 | 1 | 0.799 | 1.03 | 0.99 |
| Sb1–O34 | 2.015 | 1 | 0.796 | 1.03 | 0.99 |
| Sb3–O6 | 2.015 | 1 | 0.792 | 1.03 | 0.99 |
| Sb8–O7 | 2.017 | 1 | 0.796 | 1.03 | 0.99 |
| Sb3–O5 | 2.018 | 1 | 0.797 | 1.03 | 0.99 |
| Sb3–O4 | 2.019 | 1 | 0.793 | 1.03 | 0.99 |
| Sb5–O24 | 2.020 | 1 | 0.788 | 1.03 | 0.99 |
| Sb6–O13 | 2.020 | 1 | 0.787 | 1.03 | 0.99 |
| Sb5–O35 | 2.023 | 1 | 0.785 | 1.03 | 0.99 |
| Sb2–O3 | 2.026 | 1 | 0.775 | 1.03 | 0.99 |
| Sb7–O23 | 2.043 | 1 | 0.738 | 1.02 | 1.02 |
| Sb10–O27 | 2.044 | 1 | 0.741 | 1.04 | 1.00 |
| Sb11–O36 | 2.046 | 1 | 0.731 | 1.04 | 1.00 |
| Sb12–O27 | 2.061 | 1 | 0.712 | 1.05 | 1.01 |
| Sb10–O26 | 2.062 | 1 | 0.711 | 1.05 | 1.01 |
| Sb4–O26 | 2.067 | 1 | 0.704 | 1.05 | 1.01 |
| Sb1–O23 | 2.068 | 1 | 0.699 | 1.05 | 1.01 |
| Sb9–O36 | 2.076 | 1 | 0.680 | 1.04 | 1.04 |
| Au1–O23 | 2.018 | 1 | 0.810 | 1.07 | 0.95 |
| Au1–O27 | 2.021 | 1 | 0.801 | 1.07 | 0.95 |
| Au2–O36 | 2.028 | 1 | 0.792 | 1.07 | 0.95 |
| Au2–O26 | 2.038 | 1 | 0.772 | 1.08 | 0.96 |
| Tl1–O25 | 2.567 | 1 | 0.241 | 1.36 | 1.21 |
| Tl1–O3 | 2.618 | 1 | 0.220 | 1.39 | 1.23 |
| Tl1–O14 | 2.736 | 1 | 0.173 | 1.48 | 1.26 |
| Tl1–O10 | 2.827 | 1 | 0.146 | 1.53 | 1.30 |
| Au1–Au2 | 3.107 | 1 | 0.178 | 1.55 | 1.55 |
| Tl1–Au2 | 3.259 | 1 | 0.132 | 1.60 | 1.66 |
| K5–O6 | 2.554 | 1 | 0.169 | 1.30 | 1.25 |
| K8–O4 | 2.556 | 1 | 0.168 | 1.30 | 1.25 |
| K6–O7 | 2.557 | 1 | 0.169 | 1.30 | 1.25 |
| K8–O29 | 2.561 | 1 | 0.167 | 1.31 | 1.25 |
| K4–O21 | 2.568 | 1 | 0.164 | 1.31 | 1.26 |
| K3–O32 | 2.569 | 1 | 0.163 | 1.31 | 1.26 |
| K5–O17 | 2.569 | 1 | 0.163 | 1.31 | 1.26 |
| K6–O20 | 2.569 | 1 | 0.163 | 1.31 | 1.26 |
| K5–O28 | 2.575 | 1 | 0.161 | 1.31 | 1.26 |
| K3–O9 | 2.576 | 1 | 0.161 | 1.31 | 1.26 |
| K8–O18 | 2.576 | 1 | 0.161 | 1.31 | 1.26 |
| K3–O19 | 2.580 | 1 | 0.159 | 1.32 | 1.26 |
| K6–O33 | 2.580 | 1 | 0.158 | 1.32 | 1.26 |
| K1–O5 | 2.582 | 1 | 0.159 | 1.32 | 1.27 |
| K4–O8 | 2.582 | 1 | 0.159 | 1.32 | 1.27 |
| K1–O16 | 2.586 | 1 | 0.157 | 1.32 | 1.27 |
| K1–O30 | 2.587 | 1 | 0.155 | 1.32 | 1.27 |
| K4–O31 | 2.592 | 1 | 0.154 | 1.32 | 1.27 |
| K7–O2 | 2.603 | 1 | 0.148 | 1.33 | 1.28 |
| K2–O1 | 2.611 | 1 | 0.143 | 1.33 | 1.28 |
| K7–O34 | 2.626 | 1 | 0.149 | 1.34 | 1.29 |
| K2–O22 | 2.630 | 1 | 0.137 | 1.34 | 1.29 |
| K2–O15 | 2.679 | 1 | 0.123 | 1.37 | 1.31 |
| K7–O3 | 2.717 | 1 | 0.122 | 1.39 | 1.33 |
| K2–O11 | 2.740 | 1 | 0.115 | 1.40 | 1.34 |
| K5–O8 | 2.776 | 1 | 0.104 | 1.42 | 1.36 |
| K2–O2 | 2.793 | 1 | 0.105 | 1.40 | 1.40 |
| K3–O5 | 2.799 | 1 | 0.100 | 1.43 | 1.37 |
| K1–O7 | 2.800 | 1 | 0.099 | 1.43 | 1.37 |
| K8–O9 | 2.810 | 1 | 0.097 | 1.43 | 1.38 |
| K7–O12 | 2.815 | 1 | 0.091 | 1.44 | 1.38 |
| K6–O28 | 2.821 | 1 | 0.096 | 1.44 | 1.38 |
| K4–O18 | 2.826 | 1 | 0.095 | 1.44 | 1.38 |
| K6–O29 | 2.833 | 1 | 0.092 | 1.44 | 1.39 |
| K7–O13 | 2.840 | 1 | 0.085 | 1.45 | 1.39 |
| K3–O4 | 2.842 | 1 | 0.090 | 1.45 | 1.39 |
| K8–O20 | 2.844 | 1 | 0.091 | 1.45 | 1.39 |
| K3–O6 | 2.846 | 1 | 0.089 | 1.45 | 1.39 |
| K5–O19 | 2.846 | 1 | 0.091 | 1.45 | 1.39 |
| K4–O17 | 2.852 | 1 | 0.089 | 1.45 | 1.40 |
| K1–O21 | 2.873 | 1 | 0.085 | 1.47 | 1.41 |
| K4–O16 | 2.900 | 1 | 0.080 | 1.48 | 1.42 |
| K8–O31 | 2.900 | 1 | 0.080 | 1.48 | 1.42 |
| K1–O32 | 2.910 | 1 | 0.078 | 1.48 | 1.43 |
| K6–O30 | 2.928 | 1 | 0.075 | 1.49 | 1.43 |
| K5–O33 | 2.961 | 1 | 0.070 | 1.51 | 1.45 |
| K7–O35 | 3.017 | 1 | 0.058 | 1.54 | 1.48 |
| Tl1–Tl2 | 3.396 | 1 | 0.099 | 1.70 | 1.70 |
| K2–Au2 | 3.282 | 1 | 0.073 | 1.51 | 1.77 |
| K7–Au1 | 3.423 | 1 | 0.057 | 1.54 | 1.88 |
| K7–Au2 | 3.697 | 1 | 0.034 | 1.66 | 2.03 |
| K7–Tl2 | 3.507 | 1 | 0.045 | 1.61 | 1.89 |
| K2–Tl2 | 3.767 | 1 | 0.030 | 1.70 | 2.07 |
| K4–K8 | 3.212 | 1 | 0.039 | 1.61 | 1.61 |
| K3–K5 | 3.222 | 1 | 0.038 | 1.61 | 1.61 |
| K6–K8 | 3.225 | 1 | 0.038 | 1.61 | 1.61 |
| K5–K6 | 3.227 | 1 | 0.038 | 1.61 | 1.61 |
| K4–K5 | 3.244 | 1 | 0.037 | 1.62 | 1.62 |
| K1–K4 | 3.246 | 1 | 0.036 | 1.62 | 1.62 |
| K3–K8 | 3.246 | 1 | 0.037 | 1.62 | 1.62 |
| K1–K3 | 3.248 | 1 | 0.036 | 1.62 | 1.62 |
| K1–K6 | 3.274 | 1 | 0.034 | 1.64 | 1.64 |
| K2–K7 | 3.379 | 1 | 0.027 | 1.69 | 1.69 |

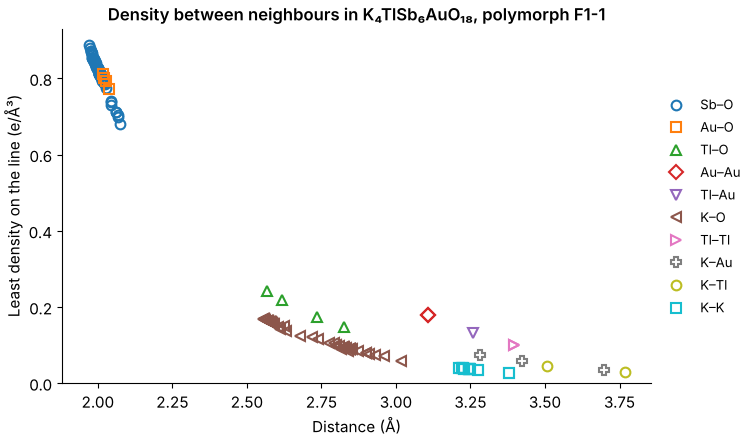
The least electron density on the straight line between each pair of neighbours, against their distance.

This is the density in e/Å³ along the densest contact of each pair of elements, against the share of the way from the first atom to the second.

| Share | Sb–O, 1.97 Å | Au–O, 2.02 Å | Tl–O, 2.57 Å | Au–Au, 3.11 Å | Tl–Au, 3.26 Å | K–O, 2.55 Å | Tl–Tl, 3.40 Å | K–Au, 3.28 Å | K–Tl, 3.51 Å | K–K, 3.21 Å |
| --- | --- | --- | --- | --- | --- | --- | --- | --- | --- | --- |
| 0.15 | 37.7 | 78.8 | 28.5 | 15.2 | 14.5 | 5.33 | 12.8 | 3.89 | 3.56 | 4.01 |
| 0.20 | 24.7 | 23.9 | 12.6 | 6.19 | 5.36 | 3.7 | 4.51 | 2.29 | 1.88 | 2.44 |
| 0.25 | 13.4 | 12 | 5.74 | 2.56 | 2 | 2.43 | 1.65 | 1.08 | 0.806 | 1.19 |
| 0.30 | 6.26 | 6.33 | 2.58 | 1.14 | 0.843 | 1.38 | 0.695 | 0.469 | 0.323 | 0.53 |
| 0.35 | 2.93 | 3.31 | 1.23 | 0.558 | 0.407 | 0.732 | 0.336 | 0.204 | 0.132 | 0.229 |
| 0.40 | 1.55 | 1.8 | 0.637 | 0.311 | 0.225 | 0.387 | 0.184 | 0.102 | 0.0638 | 0.102 |
| 0.45 | 1.03 | 1.11 | 0.371 | 0.207 | 0.15 | 0.224 | 0.119 | 0.0736 | 0.0453 | 0.0523 |
| 0.50 | 0.89 | 0.847 | 0.26 | 0.178 | 0.132 | 0.17 | 0.0994 | 0.0849 | 0.0514 | 0.0394 |
| 0.55 | 0.941 | 0.824 | 0.245 | 0.207 | 0.16 | 0.191 | 0.117 | 0.132 | 0.0791 | 0.0523 |
| 0.60 | 1.16 | 0.987 | 0.313 | 0.31 | 0.247 | 0.284 | 0.181 | 0.231 | 0.14 | 0.102 |
| 0.65 | 1.56 | 1.35 | 0.488 | 0.559 | 0.448 | 0.48 | 0.334 | 0.437 | 0.274 | 0.229 |
| 0.70 | 2.19 | 1.97 | 0.855 | 1.14 | 0.924 | 0.87 | 0.696 | 0.905 | 0.583 | 0.529 |
| 0.75 | 3.16 | 2.95 | 1.57 | 2.58 | 2.11 | 1.61 | 1.66 | 2.05 | 1.41 | 1.19 |
| 0.80 | 4.51 | 4.37 | 2.88 | 6.23 | 5.25 | 2.95 | 4.52 | 5.08 | 3.92 | 2.44 |
| 0.85 | 6.22 | 6.17 | 5 | 15.2 | 13.3 | 5.11 | 12.8 | 12.9 | 11.6 | 4.01 |

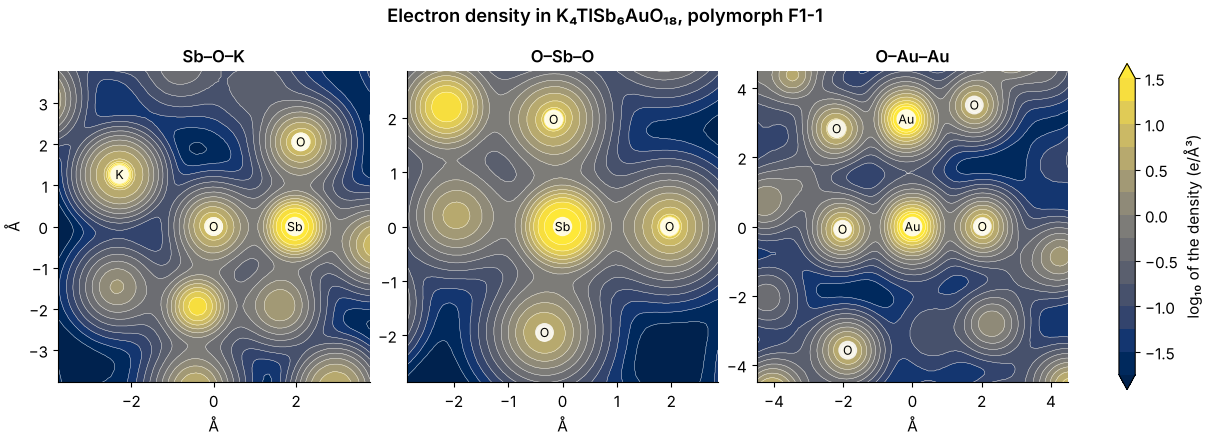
The density of all electrons in planes through Sb–O–K, O–Sb–O and O–Au–Au, with contours a quarter of a decade apart. Atoms within 0.35 Å of a plane are labelled.

The electron localisation function, ELF, is near 1 where electrons pair, 0.5 in a uniform gas, and near 0 between closed shells. It was found from the smooth valence orbitals on a grid of 56×56×80 points, so it is only qualitative near a nucleus, and means nothing inside the cores. These are its values along the same lines.

| Share | Sb–O | Au–O | Tl–O | Au–Au | Tl–Au | K–O | Tl–Tl | K–Au | K–Tl | K–K |
| --- | --- | --- | --- | --- | --- | --- | --- | --- | --- | --- |
| 0.25 | 0.05 | 0.59 | 0.14 | 0.51 | 0.29 | 0.87 | 0.33 | 0.85 | 0.82 | 0.86 |
| 0.30 | 0.13 | 0.52 | 0.23 | 0.43 | 0.41 | 0.85 | 0.42 | 0.73 | 0.64 | 0.79 |
| 0.35 | 0.22 | 0.40 | 0.33 | 0.35 | 0.38 | 0.74 | 0.38 | 0.36 | 0.23 | 0.57 |
| 0.40 | 0.29 | 0.28 | 0.33 | 0.27 | 0.27 | 0.42 | 0.29 | 0.07 | 0.03 | 0.21 |
| 0.45 | 0.34 | 0.18 | 0.21 | 0.17 | 0.15 | 0.12 | 0.15 | 0.03 | 0.02 | 0.02 |
| 0.50 | 0.40 | 0.16 | 0.11 | 0.12 | 0.11 | 0.05 | 0.09 | 0.07 | 0.04 | 0.01 |
| 0.55 | 0.53 | 0.30 | 0.11 | 0.17 | 0.17 | 0.11 | 0.14 | 0.24 | 0.15 | 0.02 |
| 0.60 | 0.68 | 0.56 | 0.29 | 0.27 | 0.28 | 0.39 | 0.27 | 0.36 | 0.30 | 0.21 |
| 0.65 | 0.79 | 0.76 | 0.60 | 0.35 | 0.36 | 0.71 | 0.38 | 0.41 | 0.37 | 0.57 |
| 0.70 | 0.81 | 0.84 | 0.81 | 0.44 | 0.43 | 0.84 | 0.42 | 0.44 | 0.41 | 0.80 |
| 0.75 | 0.79 | 0.82 | 0.87 | 0.52 | 0.51 | 0.88 | 0.33 | 0.50 | 0.34 | 0.86 |

| Pair | Mean ELF where the density is least |
| --- | --- |
| Sb–O | 0.40 |
| Au–O | 0.22 |
| Tl–O | 0.09 |
| Au–Au | 0.12 |
| Tl–Au | 0.11 |
| K–O | 0.04 |
| Tl–Tl | 0.09 |
| K–Au | 0.02 |
| K–Tl | 0.01 |
| K–K | 0.01 |

Its maxima above 0.6 that lie over 0.45 Å from every nucleus mark bonding pairs, lone pairs, or the closed outer shell of an anion or a cation. One this close to a heavy atom can lie inside its core. In a void with almost no density the function is unreliable. Those over 0.5 Å beyond the nearest atom's covalent radius aren't listed. This is the highest beside each site.

| Nearest site | ELF | Fractional position | Distance (Å) | Next nearest | Its distance (Å) |
| --- | --- | --- | --- | --- | --- |
| O27 | 0.89 | 0.982 0.482 0.175 | 0.60 | Sb12 | 2.18 |
| O23 | 0.89 | 0.946 0.375 0.825 | 0.55 | Sb7 | 2.19 |
| O26 | 0.89 | 0.321 0.429 0.162 | 0.61 | Au2 | 2.13 |
| O10 | 0.89 | 0.232 0.661 0.838 | 0.59 | Sb3 | 2.24 |
| O1 | 0.89 | 0.036 0.143 0.150 | 0.63 | K2 | 2.16 |
| O22 | 0.89 | 0.911 0.000 0.850 | 0.60 | Sb9 | 2.31 |
| O29 | 0.89 | 0.625 0.536 0.625 | 0.62 | K8 | 1.94 |
| O32 | 0.89 | 0.161 0.750 0.362 | 0.62 | K3 | 1.99 |
| O2 | 0.89 | 0.982 0.768 0.150 | 0.59 | K7 | 2.19 |
| O17 | 0.89 | 0.964 0.214 0.638 | 0.62 | K5 | 1.99 |
| O4 | 0.89 | 0.929 0.839 0.638 | 0.59 | K8 | 1.99 |
| O8 | 0.89 | 0.839 0.089 0.375 | 0.60 | K4 | 1.99 |
| O35 | 0.89 | 0.625 0.714 0.838 | 0.58 | Sb11 | 2.23 |
| O36 | 0.89 | 0.214 0.375 0.825 | 0.63 | Au2 | 2.14 |
| O6 | 0.89 | 0.964 0.500 0.638 | 0.60 | K5 | 1.99 |
| O13 | 0.88 | 0.714 0.482 0.162 | 0.59 | Sb4 | 2.28 |
| O9 | 0.88 | 0.875 0.750 0.375 | 0.63 | K3 | 1.95 |
| O12 | 0.88 | 0.893 0.714 0.838 | 0.57 | Sb1 | 2.26 |
| O25 | 0.88 | 0.250 0.750 0.125 | 0.60 | Sb10 | 2.24 |
| O15 | 0.88 | 0.321 0.143 0.138 | 0.61 | K2 | 2.20 |
| O21 | 0.88 | 0.536 0.071 0.362 | 0.62 | K4 | 1.99 |
| O30 | 0.88 | 0.304 0.179 0.638 | 0.61 | K1 | 2.00 |
| O18 | 0.88 | 0.643 0.839 0.638 | 0.64 | K8 | 1.98 |
| O28 | 0.88 | 0.250 0.500 0.638 | 0.66 | K5 | 1.97 |
| O33 | 0.88 | 0.196 0.411 0.362 | 0.60 | K6 | 1.99 |
| O16 | 0.88 | 0.607 0.179 0.650 | 0.55 | K1 | 2.11 |
| O7 | 0.88 | 0.214 0.125 0.375 | 0.65 | K6 | 1.92 |
| K3 | 0.88 | 0.982 0.661 0.412 | 0.65 | O19 | 2.25 |
| O24 | 0.88 | 0.625 0.018 0.875 | 0.56 | Sb7 | 2.26 |
| O19 | 0.88 | 0.875 0.446 0.375 | 0.59 | K3 | 1.99 |
| K5 | 0.88 | 0.054 0.393 0.588 | 0.64 | O28 | 2.21 |
| O34 | 0.88 | 0.625 0.446 0.875 | 0.63 | K7 | 2.02 |
| O20 | 0.88 | 0.500 0.411 0.362 | 0.55 | K6 | 2.05 |
| K8 | 0.88 | 0.696 0.714 0.588 | 0.64 | O18 | 2.21 |
| K4 | 0.88 | 0.661 0.000 0.412 | 0.64 | O8 | 2.21 |
| O5 | 0.88 | 0.304 0.893 0.650 | 0.64 | K1 | 2.06 |
| O11 | 0.88 | 0.196 0.018 0.875 | 0.56 | K2 | 2.19 |
| O3 | 0.88 | 0.696 0.750 0.125 | 0.63 | K7 | 2.11 |
| O14 | 0.88 | 0.679 0.179 0.125 | 0.59 | Sb6 | 2.25 |
| K1 | 0.88 | 0.393 0.125 0.525 | 0.71 | O30 | 2.44 |
| K6 | 0.88 | 0.321 0.321 0.412 | 0.63 | O7 | 2.20 |
| O31 | 0.88 | 0.536 0.786 0.350 | 0.67 | K4 | 2.03 |
| K2 | 0.88 | 0.125 0.071 0.062 | 0.66 | O15 | 2.18 |
| K7 | 0.88 | 0.786 0.643 0.062 | 0.69 | O2 | 2.16 |
| Au1 | 0.65 | 0.000 0.393 0.025 | 0.53 | O27 | 1.72 |
| Au2 | 0.65 | 0.321 0.393 0.975 | 0.52 | O36 | 1.73 |

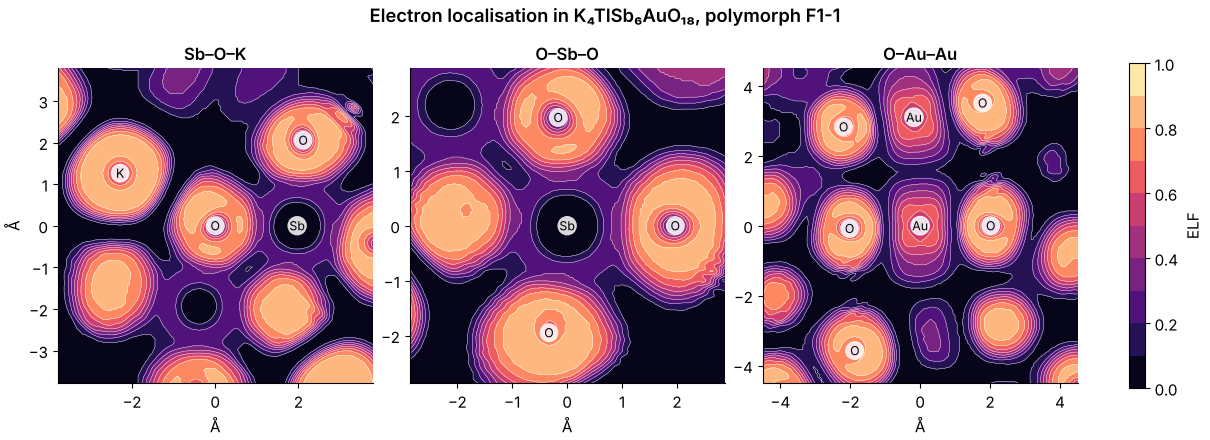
The electron localisation function of the valence electrons in planes through Sb–O–K, O–Sb–O and O–Au–Au. Atoms within 0.35 Å of a plane are labelled, and values inside their cores mean nothing. Any specks or ragged edges where the density is low are numerical noise.

VASP averages an electron's electrostatic energy in the smooth density over a small sphere round each nucleus. Between atoms of one element, a lower energy tends to bind the core electrons more tightly. It isn't a core level, which also feels exchange and correlation, and the true shape of the atom's own shells inside its sphere. So calculated core levels can split by more or less. These are VASP's values in eV, with the atoms in order of atomic number.

```
 average (electrostatic) potential at core
       1-119.8417       2-119.8532       3-120.0705       4-119.8771       5-119.7376
       6-119.9315       7-119.8781       8-119.9231       9-119.9425      10-119.7390
      11-120.0563      12-119.8429      13-119.8935      14-119.9825      15-119.8145
      16-120.0463      17-119.9488      18-119.8770      19-119.8692      20-119.9584
      21-119.8310      22-119.8986      23-120.8056      24-119.9907      25-120.0885
      26-120.8767      27-120.8888      28-119.9252      29-119.9661      30-120.1389
      31-120.1645      32-119.9582      33-120.1465      34-120.1714      35-119.8456
      36-120.8148      37 -81.4338      38 -81.1479      39 -81.3398      40 -81.4741
      41 -81.4025      42 -81.4521      43 -81.3059      44 -81.4116      45 -89.2239
      46 -89.0875      47 -89.0077      48 -89.2002      49 -89.0101      50 -89.0413
      51 -89.1399      52 -89.0417      53 -89.1953      54 -89.3641      55 -89.1952
      56 -89.1561      57 -94.8295      58 -95.0284      59 -53.7052      60 -53.8319
```

| Site | Energy at the core (eV) | Below the element's mean (eV) | Madelung potential of the Bader charges (V) | Of the nominal charges (V) |
| --- | --- | --- | --- | --- |
| K1 | -81.434 | +0.06 | -9.62 | -13.92 |
| K2 | -81.148 | -0.22 | -9.37 | -12.46 |
| K3 | -81.340 | -0.03 | -9.73 | -14.09 |
| K4 | -81.474 | +0.10 | -9.52 | -13.81 |
| K5 | -81.403 | +0.03 | -9.73 | -14.18 |
| K6 | -81.452 | +0.08 | -9.58 | -13.92 |
| K7 | -81.306 | -0.07 | -8.89 | -11.84 |
| K8 | -81.412 | +0.04 | -9.53 | -13.77 |
| Tl1 | -53.705 | -0.06 | -9.11 | -12.49 |
| Tl2 | -53.832 | +0.06 | -8.54 | -11.92 |
| Sb1 | -89.224 | +0.09 | -29.65 | -48.25 |
| Sb2 | -89.088 | -0.05 | -29.51 | -47.85 |
| Sb3 | -89.008 | -0.13 | -29.51 | -47.97 |
| Sb4 | -89.200 | +0.06 | -29.29 | -47.82 |
| Sb5 | -89.010 | -0.13 | -29.53 | -47.93 |
| Sb6 | -89.041 | -0.10 | -29.46 | -47.76 |
| Sb7 | -89.140 | 0.00 | -29.66 | -48.27 |
| Sb8 | -89.042 | -0.10 | -29.47 | -47.89 |
| Sb9 | -89.195 | +0.06 | -29.67 | -48.28 |
| Sb10 | -89.364 | +0.23 | -29.76 | -48.56 |
| Sb11 | -89.195 | +0.06 | -29.44 | -48.03 |
| Sb12 | -89.156 | +0.02 | -29.54 | -48.14 |
| Au1 | -94.829 | -0.10 | -7.67 | -13.65 |
| Au2 | -95.028 | +0.10 | -7.11 | -13.14 |
| O1 | -119.842 | -0.20 | +16.06 | +26.66 |
| O2 | -119.853 | -0.19 | +16.35 | +26.77 |
| O3 | -120.070 | +0.03 | +16.42 | +26.93 |
| O4 | -119.877 | -0.17 | +16.24 | +25.88 |
| O5 | -119.738 | -0.31 | +16.12 | +25.61 |
| O6 | -119.931 | -0.11 | +16.19 | +25.81 |
| O7 | -119.878 | -0.17 | +16.32 | +25.96 |
| O8 | -119.923 | -0.12 | +16.39 | +25.92 |
| O9 | -119.942 | -0.10 | +16.35 | +26.00 |
| O10 | -119.739 | -0.31 | +15.52 | +26.41 |
| O11 | -120.056 | +0.01 | +16.19 | +26.59 |
| O12 | -119.843 | -0.20 | +15.81 | +26.33 |
| O13 | -119.894 | -0.15 | +16.27 | +27.14 |
| O14 | -119.983 | -0.06 | +16.13 | +26.90 |
| O15 | -119.814 | -0.23 | +16.19 | +26.78 |
| O16 | -120.046 | 0.00 | +16.08 | +25.61 |
| O17 | -119.949 | -0.10 | +16.14 | +25.62 |
| O18 | -119.877 | -0.17 | +16.31 | +25.89 |
| O19 | -119.869 | -0.18 | +16.18 | +25.76 |
| O20 | -119.958 | -0.09 | +16.34 | +26.02 |
| O21 | -119.831 | -0.21 | +16.25 | +25.84 |
| O22 | -119.899 | -0.15 | +15.95 | +26.79 |
| O23 | -120.806 | +0.76 | +14.35 | +25.95 |
| O24 | -119.991 | -0.05 | +15.96 | +26.58 |
| O25 | -120.088 | +0.04 | +15.74 | +26.45 |
| O26 | -120.877 | +0.83 | +14.56 | +26.12 |
| O27 | -120.889 | +0.84 | +14.50 | +26.09 |
| O28 | -119.925 | -0.12 | +16.26 | +25.86 |
| O29 | -119.966 | -0.08 | +16.38 | +25.92 |
| O30 | -120.139 | +0.09 | +16.16 | +25.82 |
| O31 | -120.165 | +0.12 | +16.33 | +25.99 |
| O32 | -119.958 | -0.09 | +16.19 | +25.70 |
| O33 | -120.147 | +0.10 | +16.17 | +25.76 |
| O34 | -120.171 | +0.13 | +16.53 | +27.04 |
| O35 | -119.846 | -0.20 | +15.89 | +26.62 |
| O36 | -120.815 | +0.77 | +14.50 | +26.07 |

The Madelung potentials are Ewald sums over point charges at the other nuclei. A higher one binds electrons more tightly, but it leaves out the atom's own charge and the shapes of its neighbours, so it need not follow small shifts. Their energy, E = ½ Σ qV, is -15.57 eV per atom with the Bader charges and -41.08 with the nominal ones.

## Thermal expansion and heat capacity of polymorph F1-1

The phonons here are calculated in the learned interatomic potential that was used for the structure search.

A harmonic crystal doesn't expand. A real one does because its frequencies change with strain, so that straining it can lower the phonons' free energy at the cost of some elastic energy. Two routes are taken. The first expands to first order about the static structure, which gives every direction. The second finds the least of the free energy over several volumes, which also gives the bulk modulus against temperature, but it keeps the static shape of the cell at each volume. Neither includes the change of frequency that the phonons' own amplitudes bring.

### Polymorph F1-1

The structure (P1, 60 atoms) was taken from DFT and relaxed again in the learned potential, since phonons need a structure at rest in the forces that are used. Its volume went from 15.496 to 15.296 Å³ per atom, a change of −1.3%, and the furthest that an atom moved within the cell was 0.021 Å. The conventional cell is then a = 9.232, b = 9.264 and c = 12.817 Å, with α = 96.9°, β = 98.1° and γ = 119.9°.

The force constants come from moving each of the 60 atoms of the primitive cell by ±0.02 Å along three axes, in a supercell of 2760 atoms whose shortest repeat is 37.3 Å. On a mesh of 8×8×4 wave vectors, which avoids Γ, the frequencies reach 22.58 THz and average 10.74 THz. The lowest is 0.26 THz, so none on this mesh is imaginary.

The softest interpolated modes were calculated again in supercells that hold their wave vectors, which are given in the conventional cell's reciprocal axes.

| q | Atoms in the supercell | Lowest mode as interpolated (THz) | Calculated directly (THz) |
| --- | --- | --- | --- |
| (0, 0, −1/6) | 360 | 0.10i | 0.25 |

The mesh's modes are spread as follows, per atom of the crystal. Each mode is divided among the elements by their shares of its kinetic energy.

| Frequency (THz) | All | O | K | Sb | Au | Tl |
| --- | --- | --- | --- | --- | --- | --- |
| 0.00 to 0.75 | 0.0051 | 0.0009 | 0.0005 | 0.0023 | 0.0006 | 0.0008 |
| 0.75 to 1.51 | 0.0770 | 0.0065 | 0.0060 | 0.0159 | 0.0082 | 0.0403 |
| 1.51 to 2.26 | 0.1565 | 0.0170 | 0.0155 | 0.0412 | 0.0409 | 0.0419 |
| 2.26 to 3.01 | 0.1546 | 0.0217 | 0.0393 | 0.0565 | 0.0233 | 0.0138 |
| 3.01 to 3.76 | 0.1475 | 0.0197 | 0.0659 | 0.0544 | 0.0058 | 0.0016 |
| 3.76 to 4.52 | 0.1509 | 0.0176 | 0.0786 | 0.0493 | 0.0047 | 0.0007 |
| 4.52 to 5.27 | 0.1887 | 0.0253 | 0.1051 | 0.0504 | 0.0076 | 0.0002 |
| 5.27 to 6.02 | 0.1021 | 0.0224 | 0.0443 | 0.0316 | 0.0035 | 0.0002 |
| 6.02 to 6.77 | 0.1438 | 0.0999 | 0.0183 | 0.0250 | 0.0004 | 0.0001 |
| 6.77 to 7.53 | 0.1255 | 0.0885 | 0.0087 | 0.0279 | 0.0004 | 0.0001 |
| 7.53 to 8.28 | 0.1542 | 0.1116 | 0.0090 | 0.0322 | 0.0013 | 0.0001 |
| 8.28 to 9.03 | 0.1344 | 0.0791 | 0.0055 | 0.0490 | 0.0008 | 0.0001 |
| 9.03 to 9.78 | 0.0663 | 0.0285 | 0.0009 | 0.0367 | 0.0001 | 0.0000 |
| 9.78 to 10.54 | 0.0901 | 0.0562 | 0.0006 | 0.0330 | 0.0003 | 0.0000 |
| 10.54 to 11.29 | 0.0445 | 0.0348 | 0.0003 | 0.0093 | 0.0001 | 0.0000 |
| 11.29 to 12.04 | 0.0590 | 0.0473 | 0.0003 | 0.0109 | 0.0004 | 0.0000 |
| 14.30 to 15.05 | 0.0918 | 0.0897 | 0.0000 | 0.0019 | 0.0001 | 0.0000 |
| 15.05 to 15.81 | 0.0857 | 0.0802 | 0.0001 | 0.0053 | 0.0001 | 0.0000 |
| 15.81 to 16.56 | 0.1745 | 0.1588 | 0.0002 | 0.0152 | 0.0002 | 0.0000 |
| 16.56 to 17.31 | 0.1493 | 0.1344 | 0.0001 | 0.0147 | 0.0001 | 0.0000 |
| 17.31 to 18.06 | 0.0845 | 0.0775 | 0.0000 | 0.0069 | 0.0001 | 0.0000 |
| 18.06 to 18.82 | 0.1056 | 0.0989 | 0.0000 | 0.0066 | 0.0000 | 0.0000 |
| 18.82 to 19.57 | 0.0353 | 0.0321 | 0.0000 | 0.0032 | 0.0000 | 0.0000 |
| 19.57 to 20.32 | 0.2139 | 0.2046 | 0.0003 | 0.0090 | 0.0000 | 0.0000 |
| 20.32 to 21.08 | 0.1914 | 0.1806 | 0.0003 | 0.0105 | 0.0000 | 0.0000 |
| 21.08 to 21.83 | 0.0180 | 0.0175 | 0.0000 | 0.0004 | 0.0001 | 0.0000 |
| 21.83 to 22.58 | 0.0500 | 0.0487 | 0.0000 | 0.0007 | 0.0006 | 0.0000 |

#### Heat capacity and entropy

With x = hν/kT, a mode adds k·x²eˣ/(eˣ − 1)² to the heat capacity, k[x/(eˣ − 1) − ln(1 − e⁻ˣ)] to the entropy, and hν/2 + kT ln(1 − e⁻ˣ) to the free energy. These are averaged over the mesh, and given per atom. The mean square frequency is 159.64 THz², which corresponds to a Debye temperature of (h/k)·√(5⟨ν²⟩/3) = 783 K.

| T (K) | Free energy (meV) | Energy (meV) | Entropy (k) | Cv (k) | Cv (J/(g K)) |
| --- | --- | --- | --- | --- | --- |
| 0 | 66.62 | 66.62 | 0.0000 | 0.0000 | 0.0000 |
| 30 | 66.55 | 66.80 | 0.0941 | 0.2152 | 0.0341 |
| 40 | 66.44 | 67.04 | 0.1738 | 0.3454 | 0.0547 |
| 50 | 66.25 | 67.39 | 0.2649 | 0.4763 | 0.0754 |
| 75 | 65.41 | 68.76 | 0.5172 | 0.7818 | 0.1237 |
| 100 | 64.02 | 70.73 | 0.7789 | 1.0430 | 0.1650 |
| 125 | 62.06 | 73.22 | 1.0364 | 1.2686 | 0.2007 |
| 150 | 59.56 | 76.18 | 1.2858 | 1.4697 | 0.2326 |
| 200 | 52.99 | 83.27 | 1.7573 | 1.8114 | 0.2866 |
| 250 | 44.47 | 91.68 | 2.1913 | 2.0764 | 0.3286 |
| 300 | 34.16 | 101.07 | 2.5884 | 2.2749 | 0.3600 |
| 350 | 22.21 | 111.21 | 2.9507 | 2.4222 | 0.3833 |
| 400 | 8.78 | 121.89 | 3.2816 | 2.5321 | 0.4007 |
| 450 | −6.03 | 132.99 | 3.5849 | 2.6152 | 0.4138 |
| 500 | −22.08 | 144.40 | 3.8639 | 2.6789 | 0.4239 |
| 600 | −57.57 | 167.90 | 4.3608 | 2.7680 | 0.4380 |
| 700 | −97.05 | 192.01 | 4.7921 | 2.8253 | 0.4471 |
| 800 | −140.01 | 216.54 | 5.1720 | 2.8640 | 0.4532 |
| 900 | −186.07 | 241.34 | 5.5110 | 2.8913 | 0.4575 |
| 1000 | −234.90 | 266.35 | 5.8167 | 2.9113 | 0.4607 |

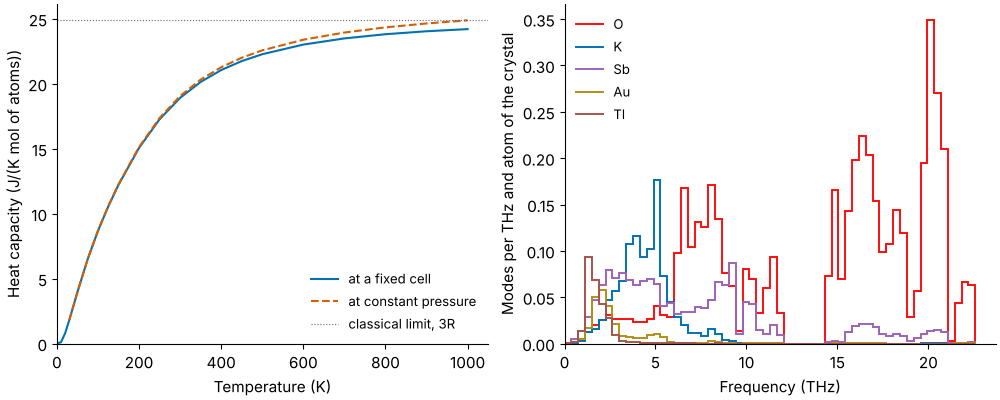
The lattice's heat capacity in F1-1 (left), and the density of the phonons from which it comes, divided among the elements by their shares of each mode's kinetic energy (right).

#### Stiffness

The cell was strained by ±0.6% in each of the six Voigt directions, with shears as engineering strains, and its atoms were relaxed each time. x, y and z are the Cartesian axes in which the conventional cell's unit vectors are a = (1.000, 0.000, 0.000), b = (−0.498, 0.867, 0.000), c = (−0.141, −0.219, 0.966). Stresses are in GPa, and positive in tension.

| Strain | xx | yy | zz | yz | xz | xy | Energy (meV/atom) | Largest shift (Å) |
| --- | --- | --- | --- | --- | --- | --- | --- | --- |
| +xx | 1.056 | 0.507 | 0.178 | 0.000 | −0.018 | −0.004 | 0.303 | 0.012 |
| −xx | −1.068 | −0.524 | −0.188 | −0.001 | 0.017 | 0.003 | 0.306 | 0.013 |
| +yy | 0.508 | 1.048 | 0.160 | −0.002 | 0.024 | 0.000 | 0.301 | 0.013 |
| −yy | −0.524 | −1.060 | −0.169 | 0.001 | −0.025 | 0.000 | 0.304 | 0.013 |
| +zz | 0.174 | 0.156 | 0.725 | 0.012 | 0.007 | −0.003 | 0.209 | 0.016 |
| −zz | −0.193 | −0.173 | −0.764 | −0.013 | −0.008 | 0.003 | 0.218 | 0.016 |
| +yz | −0.001 | −0.002 | 0.010 | 0.118 | −0.003 | 0.014 | 0.034 | 0.012 |
| −yz | −0.002 | 0.001 | −0.016 | −0.118 | 0.004 | −0.015 | 0.034 | 0.012 |
| +xz | −0.019 | 0.024 | 0.004 | −0.004 | 0.136 | 0.000 | 0.039 | 0.015 |
| −xz | 0.016 | −0.026 | −0.011 | 0.004 | −0.137 | −0.001 | 0.039 | 0.015 |
| +xy | −0.003 | 0.000 | −0.004 | 0.015 | 0.000 | 0.264 | 0.076 | 0.009 |
| −xy | 0.004 | 0.001 | 0.002 | −0.015 | −0.001 | −0.265 | 0.076 | 0.009 |

Each column of the stiffness is the difference between two such stresses over 0.012. So C₁₁ = (1.056 − (−1.068))/0.012 = 177.0 GPa. Making the matrix symmetric and giving it the relaxed structure's symmetry changes no entry by more than 0.1 GPa.

| C (GPa) | xx | yy | zz | yz | xz | xy |
| --- | --- | --- | --- | --- | --- | --- |
| xx | 177.0 | 85.9 | 30.5 | 0.1 | −2.9 | −0.6 |
| yy | 85.9 | 175.7 | 27.4 | −0.2 | 4.2 | 0.0 |
| zz | 30.5 | 27.4 | 124.1 | 2.1 | 1.3 | −0.5 |
| yz | 0.1 | −0.2 | 2.1 | 19.7 | −0.6 | 2.5 |
| xz | −2.9 | 4.2 | 1.3 | −0.6 | 22.7 | 0.1 |
| xy | −0.6 | 0.0 | −0.5 | 2.5 | 0.1 | 44.1 |

Its least eigenvalue is 19.3 GPa, so it resists every strain. Its inverse is the compliance S, and one over the sum of S's upper left nine entries is the static bulk modulus under even pressure, 78.1 GPa.

#### Grüneisen parameters

The force constants were calculated again in each of the twelve strained cells. A mode with eigenvector e and angular frequency ω then has γᵢ = −⟨e|∂D/∂εᵢ|e⟩/(2ω²) = −∂ln ω/∂εᵢ, where D is the dynamical matrix, and its volume parameter is the mean of γ along x, y and z. The optical modes at Γ are these. Modes within 0.005 THz share their mean. No separate long-range electric term is added to the phonons, so the splitting of longitudinal from transverse optical modes is missing at Γ and rough near it.

| Mode | THz | Mostly | γ xx | γ yy | γ zz | γ volume |
| --- | --- | --- | --- | --- | --- | --- |
| 4 | 1.07 | Tl 55% | 1.79 | 1.48 | 2.76 | 2.01 |
| 5 | 1.24 | Sb 64% | 1.85 | 1.66 | 3.02 | 2.18 |
| 6 | 1.38 | Tl 65% | 1.17 | 2.72 | 2.28 | 2.06 |
| 7 | 1.48 | Tl 42% | 1.20 | 1.88 | 2.76 | 1.95 |
| 8 | 1.56 | Tl 74% | 0.92 | 0.78 | 1.21 | 0.97 |
| 9 | 1.72 | Tl 81% | 1.58 | 1.17 | 2.74 | 1.83 |
| 10 | 1.85 | Au 56% | 0.32 | 1.15 | 0.46 | 0.64 |
| 11 | 1.99 | Au 58% | 1.03 | 1.14 | 1.38 | 1.18 |
| 12 | 2.03 | Au 42% | 1.32 | 0.96 | 1.64 | 1.30 |
| 13 | 2.11 | Tl 52% | 0.56 | 1.45 | 1.22 | 1.08 |
| 14 | 2.18 | Au 76% | 2.60 | 0.51 | 1.10 | 1.40 |
| 15 | 2.24 | Tl 55% | 0.70 | 0.96 | 0.96 | 0.87 |
| 16 | 2.54 | K 44% | 1.84 | 1.24 | 1.29 | 1.46 |
| 17 | 2.58 | K 40% | 0.43 | 0.91 | 2.26 | 1.20 |
| 18 | 2.60 | K 57% | 0.77 | 1.04 | 2.76 | 1.52 |
| 19 | 2.67 | Sb 37% | 0.06 | 0.42 | 1.11 | 0.53 |
| 20 | 2.77 | K 56% | 0.59 | 1.25 | 1.17 | 1.00 |
| 21 | 2.82 | Sb 39% | 0.56 | 0.45 | 1.74 | 0.92 |
| 22 | 2.97 | K 43% | 0.90 | 0.76 | 1.28 | 0.98 |
| 23 | 3.08 | Sb 52% | 0.59 | 0.63 | 1.49 | 0.90 |
| 24 | 3.13 | Sb 54% | 0.79 | 0.59 | 1.67 | 1.02 |
| 25 | 3.22 | Sb 51% | 0.60 | 0.44 | 1.44 | 0.82 |
| 26 | 3.42 | Sb 83% | −0.58 | −0.52 | 0.36 | −0.25 |
| 27 | 3.43 | Sb 64% | −0.14 | −0.05 | 0.65 | 0.15 |
| 28 | 3.46 | Sb 63% | −0.14 | 0.13 | 0.66 | 0.22 |
| 29 | 3.52 | Sb 81% | −0.66 | −0.41 | 0.22 | −0.28 |
| 30 | 3.53 | Sb 76% | −0.39 | −0.28 | 0.34 | −0.11 |
| 31 | 3.59 | K 42% | 0.70 | 0.81 | 1.62 | 1.04 |
| 32 | 3.74 | Sb 44% | 0.76 | 0.78 | 1.95 | 1.16 |
| 33 | 3.80 | K 79% | 1.50 | 1.47 | 2.83 | 1.93 |
| 34 | 3.85 | K 76% | 1.37 | 1.63 | 2.79 | 1.93 |
| 35 | 3.90 | K 74% | 1.66 | 1.80 | 2.35 | 1.94 |
| 36 | 3.95 | K 71% | 1.50 | 1.56 | 2.62 | 1.89 |
| 37 | 4.01 | K 80% | 1.24 | 1.31 | 2.80 | 1.79 |
| 38 | 4.04 | K 79% | 1.31 | 1.00 | 2.57 | 1.63 |
| 39 | 4.11 | K 63% | 1.37 | 1.55 | 1.80 | 1.57 |
| 40 | 4.24 | K 67% | 1.33 | 0.91 | 2.86 | 1.70 |
| 41 | 4.35 | K 74% | 1.60 | 1.48 | 2.26 | 1.78 |
| 42 | 4.58 | K 44% | 1.03 | 0.96 | 1.36 | 1.11 |
| 43 | 4.72 | K 52% | 1.09 | 1.28 | 1.39 | 1.25 |
| 44 | 4.82 | Sb 77% | 0.39 | 0.44 | 0.89 | 0.57 |
| 45 | 4.91 | K 53% | 1.36 | 1.50 | 2.01 | 1.63 |
| 46 | 4.93 | K 49% | 1.33 | 1.28 | 1.67 | 1.43 |
| 47 | 4.98 | K 46% | 0.93 | 1.24 | 1.95 | 1.37 |
| 48 | 4.99 | K 55% | 1.67 | 1.28 | 2.32 | 1.75 |
| 49 | 5.03 | K 62% | 1.83 | 1.50 | 3.06 | 2.13 |
| 50 | 5.10 | K 80% | 1.22 | 1.76 | 2.14 | 1.71 |
| 51 | 5.12 | K 76% | 1.76 | 1.23 | 2.30 | 1.76 |
| 52 | 5.17 | K 51% | 1.23 | 1.37 | 2.09 | 1.56 |
| 53 | 5.21 | K 55% | 1.40 | 1.27 | 2.16 | 1.61 |
| 54 | 5.42 | K 56% | 1.52 | 1.50 | 2.84 | 1.96 |
| 55 | 5.56 | K 65% | 1.28 | 0.87 | 2.49 | 1.55 |
| 56 | 5.86 | K 36% | 1.01 | 0.79 | 1.13 | 0.98 |
| 57 | 5.97 | Sb 47% | 0.48 | 1.29 | 0.60 | 0.79 |
| 58 | 5.98 | O 46% | 1.42 | 0.66 | 0.67 | 0.92 |
| 59 | 6.07 | O 53% | 0.88 | 1.17 | 0.54 | 0.87 |
| 60 | 6.12 | O 47% | 0.89 | 0.97 | 0.64 | 0.83 |
| 61 | 6.15 | O 46% | 0.88 | 0.96 | 0.59 | 0.81 |
| 62 | 6.19 | Sb 45% | 0.99 | 0.93 | 0.81 | 0.91 |
| 63 | 6.24 | O 54% | 0.90 | 1.00 | 0.92 | 0.94 |
| 64 | 6.33 | O 58% | 0.93 | 0.84 | 0.64 | 0.80 |
| 65 | 6.43 | O 73% | 0.98 | 0.75 | 0.78 | 0.84 |
| 66 | 6.50 | O 69% | 1.01 | 0.89 | 0.96 | 0.95 |
| 67 | 6.54 | O 74% | 0.92 | 0.85 | 0.81 | 0.86 |
| 68 | 6.58 | O 62% | 0.95 | 0.75 | 1.04 | 0.92 |
| 69 | 6.69 | O 63% | 0.88 | 0.99 | 1.07 | 0.98 |
| 70 | 6.81 | O 80% | 0.79 | 1.08 | 0.94 | 0.94 |
| 71 | 6.90 | O 70% | 1.00 | 1.01 | 1.06 | 1.02 |
| 72 | 6.94 | O 73% | 1.07 | 0.93 | 0.90 | 0.97 |
| 73 | 7.21 | O 81% | 0.90 | 1.25 | 0.63 | 0.93 |
| 74 | 7.30 | O 77% | 0.98 | 1.16 | 0.97 | 1.04 |
| 75 | 7.37 | O 85% | 0.93 | 1.06 | 0.70 | 0.90 |
| 76 | 7.45 | O 79% | 1.20 | 0.94 | 0.69 | 0.94 |
| 77 | 7.60 | O 84% | 1.03 | 1.16 | 0.56 | 0.91 |
| 78 | 7.73 | O 83% | 1.16 | 0.96 | 1.00 | 1.04 |
| 79 | 7.82 | O 86% | 1.06 | 1.02 | 0.71 | 0.93 |
| 80 | 7.94 | O 80% | 1.03 | 0.88 | 0.94 | 0.95 |
| 81 | 8.00 | O 79% | 0.84 | 1.03 | 0.73 | 0.87 |
| 82 | 8.14 | O 82% | 0.80 | 0.87 | 0.72 | 0.80 |
| 83 | 8.24 | O 80% | 1.22 | 1.19 | 0.92 | 1.11 |
| 84 | 8.34 | O 54% | 1.21 | 1.20 | 0.68 | 1.03 |
| 85 | 8.41 | Sb 53% | 1.13 | 1.14 | 0.58 | 0.95 |
| 86 | 8.50 | O 66% | 1.18 | 1.07 | 0.74 | 1.00 |
| 87 | 8.65 | Sb 54% | 1.10 | 1.12 | 0.54 | 0.92 |
| 88 | 8.82 | O 55% | 1.09 | 0.97 | 0.56 | 0.87 |
| 89 | 9.16 | Sb 70% | 0.65 | 0.65 | 0.24 | 0.51 |
| 90 | 9.21 | Sb 63% | 0.51 | 0.60 | 0.21 | 0.44 |
| 91 | 9.27 | O 52% | 0.55 | 0.42 | 0.27 | 0.41 |
| 92 | 9.28 | O 58% | 0.45 | 0.38 | 0.28 | 0.37 |
| 93 | 9.41 | O 61% | 0.47 | 0.44 | 0.30 | 0.40 |
| 94 | 9.43 | O 64% | 0.43 | 0.51 | 0.35 | 0.43 |
| 95 | 9.48 | O 50% | 0.52 | 0.47 | 0.31 | 0.43 |
| 96 | 9.51 | O 65% | 0.43 | 0.47 | 0.34 | 0.41 |
| 97 | 9.53 | O 53% | 0.52 | 0.53 | 0.38 | 0.48 |
| 98 | 9.60 | O 54% | 0.52 | 0.51 | 0.38 | 0.47 |
| 99 | 9.63 | O 57% | 0.49 | 0.57 | 0.43 | 0.50 |
| 100 | 9.70 | O 67% | 0.42 | 0.48 | 0.39 | 0.43 |
| 101 | 9.75 | O 68% | 0.56 | 0.60 | 0.49 | 0.55 |
| 102 | 9.83 | O 74% | 0.53 | 0.49 | 0.54 | 0.52 |
| 103 | 9.96 | O 76% | 0.48 | 0.39 | 0.58 | 0.49 |
| 104 | 9.99 | O 76% | 0.56 | 0.61 | 0.65 | 0.61 |
| 105 | 11.45 | O 84% | 0.58 | 0.63 | 0.36 | 0.52 |
| 106 | 11.57 | O 80% | 0.58 | 0.60 | 0.39 | 0.52 |
| 107 | 11.72 | O 77% | 0.61 | 0.62 | 0.42 | 0.55 |
| 108 | 11.91 | O 75% | 0.62 | 0.56 | 0.48 | 0.55 |
| 109 | 14.36 | O 97% | 1.69 | 1.40 | 0.55 | 1.21 |
| 110 | 14.49 | O 98% | 1.60 | 1.64 | 0.27 | 1.17 |
| 111 | 14.58 | O 99% | 1.56 | 1.60 | 0.39 | 1.18 |
| 112 | 14.65 | O 99% | 1.56 | 1.65 | 0.35 | 1.19 |
| 113 | 14.88 | O 98% | 1.54 | 1.61 | 0.36 | 1.17 |
| 114 | 14.99 | O 98% | 1.43 | 1.59 | 0.39 | 1.14 |
| 115 | 15.08 | O 98% | 1.42 | 1.47 | 0.41 | 1.10 |
| 116 | 15.15 | O 99% | 1.39 | 1.53 | 0.38 | 1.10 |
| 117 | 15.44 | O 91% | 1.40 | 1.20 | 0.42 | 1.00 |
| 118 | 15.51 | O 90% | 1.28 | 1.28 | 0.57 | 1.04 |
| 119 | 15.61 | O 92% | 1.27 | 1.37 | 0.60 | 1.08 |
| 120 | 15.66 | O 93% | 1.27 | 1.29 | 0.49 | 1.02 |
| 121 | 16.08 | O 87% | 1.27 | 1.52 | 0.52 | 1.10 |
| 122 | 16.15 | O 87% | 1.44 | 1.27 | 0.51 | 1.07 |
| 123 | 16.22 | O 87% | 1.34 | 1.18 | 0.37 | 0.96 |
| 124 | 16.27 | O 89% | 1.00 | 1.59 | 0.39 | 0.99 |
| 125 | 16.33 | O 90% | 1.16 | 1.28 | 0.28 | 0.91 |
| 126 | 16.35 | O 87% | 1.47 | 1.04 | 0.40 | 0.97 |
| 127 | 16.48 | O 89% | 1.34 | 1.22 | 0.49 | 1.02 |
| 128 | 16.54 | O 90% | 1.47 | 1.13 | 0.52 | 1.04 |
| 129 | 16.56 | O 91% | 1.21 | 1.29 | 0.48 | 0.99 |
| 130 | 16.60 | O 88% | 1.33 | 1.21 | 0.42 | 0.99 |
| 131 | 16.76 | O 87% | 1.15 | 1.30 | 0.43 | 0.96 |
| 132 | 16.78 | O 91% | 1.23 | 1.26 | 0.56 | 1.02 |
| 133 | 16.81 | O 89% | 1.26 | 1.19 | 0.41 | 0.96 |
| 134 | 16.88 | O 89% | 1.05 | 1.38 | 0.36 | 0.93 |
| 135 | 16.94 | O 90% | 1.16 | 1.32 | 0.34 | 0.94 |
| 136 | 17.02 | O 88% | 0.93 | 1.52 | 0.48 | 0.98 |
| 137 | 17.06 | O 90% | 1.30 | 1.22 | 0.43 | 0.98 |
| 138 | 17.09 | O 91% | 1.19 | 1.19 | 0.37 | 0.92 |
| 139 | 17.17 | O 87% | 1.27 | 1.01 | 0.39 | 0.89 |
| 140 | 17.34 | O 90% | 1.32 | 1.06 | 0.38 | 0.92 |
| 141 | 17.64 | O 91% | 1.21 | 1.06 | 0.22 | 0.83 |
| 142 | 17.71 | O 96% | 1.22 | 1.15 | 0.16 | 0.84 |
| 143 | 17.80 | O 98% | 1.24 | 1.06 | 0.18 | 0.83 |
| 144 | 17.84 | O 97% | 1.13 | 1.12 | 0.12 | 0.79 |
| 145 | 17.94 | O 97% | 1.06 | 1.12 | 0.22 | 0.80 |
| 146 | 17.99 | O 97% | 1.22 | 1.00 | 0.20 | 0.81 |
| 147 | 18.09 | O 95% | 1.17 | 1.14 | 0.17 | 0.83 |
| 148 | 18.14 | O 89% | 0.99 | 1.17 | 0.17 | 0.78 |
| 149 | 18.20 | O 95% | 0.96 | 1.23 | 0.28 | 0.82 |
| 150 | 18.83 | O 95% | 1.09 | 1.16 | 0.28 | 0.84 |
| 151 | 18.88 | O 95% | 1.16 | 1.10 | 0.17 | 0.81 |
| 152 | 19.73 | O 95% | 0.53 | 0.64 | 0.46 | 0.55 |
| 153 | 19.81 | O 97% | 0.45 | 0.81 | 0.48 | 0.58 |
| 154 | 19.82 | O 97% | 0.53 | 0.50 | 0.51 | 0.51 |
| 155 | 19.85 | O 96% | 0.46 | 0.61 | 0.48 | 0.52 |
| 156 | 19.89 | O 96% | 0.65 | 0.49 | 0.47 | 0.54 |
| 157 | 19.92 | O 96% | 0.59 | 0.59 | 0.49 | 0.56 |
| 158 | 19.96 | O 96% | 0.62 | 0.55 | 0.50 | 0.55 |
| 159 | 19.96 | O 95% | 0.62 | 0.55 | 0.50 | 0.55 |
| 160 | 20.07 | O 97% | 0.65 | 0.60 | 0.46 | 0.57 |
| 161 | 20.11 | O 97% | 0.57 | 0.67 | 0.42 | 0.55 |
| 162 | 20.18 | O 96% | 0.67 | 0.52 | 0.54 | 0.57 |
| 163 | 20.23 | O 95% | 0.72 | 0.59 | 0.49 | 0.60 |
| 164 | 20.30 | O 95% | 0.72 | 0.52 | 0.50 | 0.58 |
| 165 | 20.33 | O 92% | 0.81 | 0.70 | 0.38 | 0.63 |
| 166 | 20.37 | O 96% | 0.77 | 0.55 | 0.48 | 0.60 |
| 167 | 20.44 | O 94% | 0.77 | 0.90 | 0.35 | 0.67 |
| 168 | 20.50 | O 94% | 0.98 | 0.65 | 0.42 | 0.68 |
| 169 | 20.54 | O 95% | 0.86 | 0.89 | 0.37 | 0.71 |
| 170 | 20.55 | O 93% | 0.82 | 0.91 | 0.33 | 0.68 |
| 171 | 20.61 | O 93% | 0.96 | 0.82 | 0.37 | 0.72 |
| 172 | 20.69 | O 93% | 0.92 | 0.81 | 0.37 | 0.70 |
| 173 | 20.75 | O 94% | 0.83 | 1.01 | 0.30 | 0.71 |
| 174 | 20.81 | O 96% | 0.95 | 0.96 | 0.31 | 0.74 |
| 175 | 20.84 | O 95% | 1.12 | 0.70 | 0.26 | 0.69 |
| 176 | 21.01 | O 94% | 0.97 | 0.88 | 0.30 | 0.72 |
| 177 | 21.60 | O 98% | 0.40 | 0.17 | 1.10 | 0.56 |
| 178 | 21.94 | O 98% | 0.24 | 0.32 | 1.16 | 0.57 |
| 179 | 22.18 | O 97% | 0.22 | 0.35 | 1.12 | 0.57 |
| 180 | 22.35 | O 97% | 0.31 | 0.40 | 1.09 | 0.60 |

Over the whole mesh, with the branches numbered by frequency at each wave vector:

| Branch | Range (THz) | Mean γ | Its standard deviation | Heat capacity at 300 K (k) | Mostly |
| --- | --- | --- | --- | --- | --- |
| 1 | 0.26 to 1.21 | 0.86 | 0.32 | 0.998 | Tl 45% |
| 2 | 0.37 to 1.33 | 0.82 | 0.52 | 0.997 | Tl 46% |
| 3 | 0.55 to 1.41 | 1.19 | 0.38 | 0.997 | Tl 57% |
| 4 | 0.96 to 1.48 | 1.21 | 0.32 | 0.996 | Tl 53% |
| 5 | 1.20 to 1.56 | 1.34 | 0.46 | 0.995 | Tl 53% |
| 6 | 1.36 to 1.64 | 1.13 | 0.54 | 0.995 | Tl 47% |
| 7 | 1.47 to 1.73 | 0.95 | 0.49 | 0.994 | Tl 39% |
| 8 | 1.58 to 1.81 | 0.79 | 0.38 | 0.994 | Tl 31% |
| 9 | 1.66 to 1.89 | 0.68 | 0.54 | 0.993 | Sb 28% |
| 10 | 1.78 to 1.99 | 0.58 | 0.32 | 0.992 | Au 34% |
| 11 | 1.85 to 2.05 | 0.79 | 0.42 | 0.992 | Au 29% |
| 12 | 1.93 to 2.13 | 0.78 | 0.31 | 0.991 | Au 31% |
| 13 | 2.04 to 2.23 | 0.76 | 0.32 | 0.990 | Sb 31% |
| 14 | 2.09 to 2.31 | 0.76 | 0.30 | 0.990 | Sb 31% |
| 15 | 2.16 to 2.42 | 0.77 | 0.20 | 0.989 | Sb 32% |
| 16 | 2.22 to 2.52 | 0.77 | 0.29 | 0.988 | Sb 37% |
| 17 | 2.34 to 2.58 | 0.89 | 0.25 | 0.987 | Sb 33% |
| 18 | 2.40 to 2.64 | 0.91 | 0.24 | 0.987 | Sb 36% |
| 19 | 2.45 to 2.68 | 0.92 | 0.25 | 0.986 | Sb 36% |
| 20 | 2.53 to 2.79 | 0.92 | 0.26 | 0.985 | Sb 36% |
| 21 | 2.63 to 2.85 | 0.84 | 0.21 | 0.984 | Sb 37% |
| 22 | 2.72 to 2.96 | 0.88 | 0.19 | 0.983 | Sb 41% |
| 23 | 2.81 to 3.08 | 0.86 | 0.16 | 0.982 | K 38% |
| 24 | 2.89 to 3.17 | 0.89 | 0.30 | 0.981 | Sb 43% |
| 25 | 2.97 to 3.31 | 0.94 | 0.31 | 0.979 | Sb 41% |
| 26 | 3.01 to 3.36 | 0.95 | 0.37 | 0.978 | Sb 41% |
| 27 | 3.11 to 3.43 | 0.96 | 0.39 | 0.977 | Sb 42% |
| 28 | 3.21 to 3.54 | 0.97 | 0.39 | 0.976 | Sb 42% |
| 29 | 3.34 to 3.60 | 1.09 | 0.32 | 0.975 | K 44% |
| 30 | 3.45 to 3.68 | 1.14 | 0.30 | 0.974 | K 46% |
| 31 | 3.58 to 3.73 | 1.33 | 0.20 | 0.972 | K 54% |
| 32 | 3.64 to 3.78 | 1.39 | 0.19 | 0.971 | K 56% |
| 33 | 3.71 to 3.89 | 1.40 | 0.17 | 0.970 | K 56% |
| 34 | 3.76 to 3.98 | 1.38 | 0.17 | 0.969 | K 55% |
| 35 | 3.82 to 4.07 | 1.38 | 0.16 | 0.968 | K 57% |
| 36 | 3.88 to 4.12 | 1.33 | 0.20 | 0.967 | K 53% |
| 37 | 4.01 to 4.19 | 1.44 | 0.21 | 0.965 | K 56% |
| 38 | 4.04 to 4.25 | 1.40 | 0.27 | 0.964 | K 53% |
| 39 | 4.11 to 4.34 | 1.46 | 0.29 | 0.963 | K 52% |
| 40 | 4.20 to 4.41 | 1.40 | 0.30 | 0.961 | K 49% |
| 41 | 4.31 to 4.51 | 1.35 | 0.28 | 0.959 | K 47% |
| 42 | 4.38 to 4.60 | 1.26 | 0.19 | 0.957 | K 45% |
| 43 | 4.47 to 4.81 | 1.24 | 0.24 | 0.956 | K 41% |
| 44 | 4.56 to 4.84 | 1.31 | 0.26 | 0.954 | K 44% |
| 45 | 4.68 to 4.91 | 1.50 | 0.17 | 0.952 | K 53% |
| 46 | 4.72 to 4.94 | 1.59 | 0.19 | 0.951 | K 56% |
| 47 | 4.80 to 4.98 | 1.61 | 0.20 | 0.950 | K 57% |
| 48 | 4.87 to 5.04 | 1.67 | 0.19 | 0.949 | K 60% |
| 49 | 4.95 to 5.06 | 1.77 | 0.15 | 0.948 | K 64% |
| 50 | 5.02 to 5.15 | 1.63 | 0.16 | 0.947 | K 60% |
| 51 | 5.10 to 5.19 | 1.66 | 0.11 | 0.945 | K 61% |
| 52 | 5.15 to 5.25 | 1.62 | 0.15 | 0.944 | K 62% |
| 53 | 5.21 to 5.35 | 1.52 | 0.18 | 0.943 | K 56% |
| 54 | 5.26 to 5.58 | 1.51 | 0.21 | 0.941 | K 53% |
| 55 | 5.30 to 5.85 | 1.45 | 0.16 | 0.939 | K 52% |
| 56 | 5.35 to 5.91 | 1.31 | 0.19 | 0.937 | K 40% |
| 57 | 5.43 to 5.96 | 1.26 | 0.19 | 0.934 | K 42% |
| 58 | 5.52 to 6.01 | 1.11 | 0.18 | 0.932 | Sb 40% |
| 59 | 5.75 to 6.07 | 1.11 | 0.28 | 0.929 | Sb 37% |
| 60 | 6.02 to 6.22 | 1.16 | 0.19 | 0.924 | K 45% |
| 61 | 6.18 to 6.34 | 0.84 | 0.04 | 0.920 | O 77% |
| 62 | 6.20 to 6.41 | 0.86 | 0.05 | 0.918 | O 76% |
| 63 | 6.26 to 6.47 | 0.86 | 0.06 | 0.917 | O 73% |
| 64 | 6.33 to 6.56 | 0.84 | 0.04 | 0.915 | O 75% |
| 65 | 6.44 to 6.60 | 0.86 | 0.04 | 0.914 | O 78% |
| 66 | 6.49 to 6.70 | 0.85 | 0.04 | 0.911 | O 77% |
| 67 | 6.53 to 6.75 | 0.83 | 0.05 | 0.910 | O 74% |
| 68 | 6.59 to 6.91 | 0.93 | 0.05 | 0.908 | O 73% |
| 69 | 6.70 to 7.06 | 0.91 | 0.06 | 0.903 | O 68% |
| 70 | 6.80 to 7.16 | 0.92 | 0.05 | 0.902 | O 70% |
| 71 | 6.88 to 7.25 | 0.90 | 0.07 | 0.899 | O 70% |
| 72 | 6.94 to 7.42 | 0.91 | 0.05 | 0.897 | O 67% |
| 73 | 7.19 to 7.48 | 0.91 | 0.04 | 0.894 | O 72% |
| 74 | 7.25 to 7.57 | 0.91 | 0.05 | 0.892 | O 71% |
| 75 | 7.33 to 7.65 | 0.92 | 0.05 | 0.889 | O 70% |
| 76 | 7.40 to 7.71 | 0.91 | 0.04 | 0.887 | O 72% |
| 77 | 7.56 to 7.80 | 0.89 | 0.05 | 0.884 | O 74% |
| 78 | 7.63 to 7.88 | 0.91 | 0.09 | 0.882 | O 69% |
| 79 | 7.72 to 7.96 | 0.89 | 0.06 | 0.879 | O 74% |
| 80 | 7.87 to 8.01 | 0.89 | 0.06 | 0.876 | O 75% |
| 81 | 7.96 to 8.09 | 0.89 | 0.07 | 0.874 | O 74% |
| 82 | 8.07 to 8.16 | 0.87 | 0.04 | 0.871 | O 76% |
| 83 | 8.12 to 8.29 | 0.94 | 0.08 | 0.868 | O 73% |
| 84 | 8.17 to 8.33 | 0.90 | 0.06 | 0.867 | O 68% |
| 85 | 8.19 to 8.41 | 0.87 | 0.06 | 0.865 | O 67% |
| 86 | 8.24 to 8.49 | 0.84 | 0.09 | 0.864 | O 68% |
| 87 | 8.27 to 8.64 | 0.80 | 0.06 | 0.861 | O 61% |
| 88 | 8.35 to 8.82 | 0.74 | 0.07 | 0.858 | O 64% |
| 89 | 8.39 to 9.15 | 0.62 | 0.10 | 0.854 | O 53% |
| 90 | 8.46 to 9.19 | 0.63 | 0.10 | 0.852 | O 52% |
| 91 | 8.55 to 9.26 | 0.62 | 0.09 | 0.850 | O 56% |
| 92 | 8.65 to 9.28 | 0.64 | 0.12 | 0.848 | O 55% |
| 93 | 8.76 to 9.34 | 0.59 | 0.06 | 0.842 | Sb 51% |
| 94 | 8.81 to 9.37 | 0.59 | 0.06 | 0.840 | Sb 52% |
| 95 | 8.86 to 9.45 | 0.58 | 0.05 | 0.838 | Sb 59% |
| 96 | 8.91 to 9.51 | 0.58 | 0.05 | 0.836 | Sb 61% |
| 97 | 9.59 to 10.21 | 0.41 | 0.03 | 0.815 | O 59% |
| 98 | 9.64 to 10.26 | 0.42 | 0.03 | 0.811 | O 62% |
| 99 | 9.69 to 10.38 | 0.42 | 0.02 | 0.808 | O 62% |
| 100 | 9.75 to 10.45 | 0.44 | 0.03 | 0.805 | O 63% |
| 101 | 9.81 to 10.60 | 0.41 | 0.04 | 0.800 | O 60% |
| 102 | 9.88 to 10.66 | 0.43 | 0.03 | 0.797 | O 61% |
| 103 | 10.00 to 11.06 | 0.49 | 0.02 | 0.786 | O 80% |
| 104 | 10.12 to 11.13 | 0.51 | 0.02 | 0.779 | O 85% |
| 105 | 11.18 to 11.45 | 0.54 | 0.02 | 0.767 | O 84% |
| 106 | 11.24 to 11.57 | 0.54 | 0.02 | 0.763 | O 82% |
| 107 | 11.48 to 11.72 | 0.56 | 0.02 | 0.757 | O 79% |
| 108 | 11.61 to 11.91 | 0.59 | 0.02 | 0.751 | O 77% |
| 109 | 14.37 to 14.63 | 1.21 | 0.01 | 0.649 | O 97% |
| 110 | 14.51 to 14.79 | 1.18 | 0.02 | 0.644 | O 97% |
| 111 | 14.59 to 14.92 | 1.16 | 0.02 | 0.641 | O 98% |
| 112 | 14.66 to 14.99 | 1.16 | 0.02 | 0.638 | O 98% |
| 113 | 14.88 to 15.05 | 1.15 | 0.02 | 0.633 | O 98% |
| 114 | 14.99 to 15.13 | 1.13 | 0.02 | 0.630 | O 98% |
| 115 | 15.09 to 15.56 | 1.12 | 0.03 | 0.619 | O 95% |
| 116 | 15.16 to 15.62 | 1.13 | 0.03 | 0.617 | O 95% |
| 117 | 15.43 to 15.71 | 1.05 | 0.04 | 0.610 | O 91% |
| 118 | 15.54 to 15.80 | 1.07 | 0.04 | 0.606 | O 92% |
| 119 | 15.64 to 15.87 | 1.04 | 0.04 | 0.603 | O 91% |
| 120 | 15.74 to 15.99 | 1.04 | 0.03 | 0.599 | O 91% |
| 121 | 15.92 to 16.08 | 1.03 | 0.04 | 0.596 | O 90% |
| 122 | 15.95 to 16.15 | 1.02 | 0.04 | 0.594 | O 91% |
| 123 | 16.03 to 16.24 | 0.97 | 0.05 | 0.591 | O 91% |
| 124 | 16.11 to 16.28 | 0.96 | 0.03 | 0.589 | O 92% |
| 125 | 16.19 to 16.35 | 0.95 | 0.03 | 0.586 | O 91% |
| 126 | 16.24 to 16.41 | 0.96 | 0.03 | 0.584 | O 91% |
| 127 | 16.28 to 16.48 | 0.97 | 0.03 | 0.582 | O 91% |
| 128 | 16.35 to 16.54 | 0.97 | 0.03 | 0.579 | O 91% |
| 129 | 16.42 to 16.59 | 0.96 | 0.03 | 0.577 | O 91% |
| 130 | 16.52 to 16.65 | 0.99 | 0.03 | 0.574 | O 91% |
| 131 | 16.56 to 16.76 | 0.97 | 0.02 | 0.571 | O 91% |
| 132 | 16.66 to 16.81 | 0.98 | 0.03 | 0.568 | O 91% |
| 133 | 16.71 to 16.87 | 0.97 | 0.03 | 0.566 | O 91% |
| 134 | 16.79 to 16.95 | 0.97 | 0.04 | 0.563 | O 91% |
| 135 | 16.88 to 17.04 | 0.96 | 0.03 | 0.560 | O 90% |
| 136 | 17.01 to 17.14 | 0.94 | 0.02 | 0.556 | O 89% |
| 137 | 17.08 to 17.18 | 0.93 | 0.02 | 0.554 | O 89% |
| 138 | 17.10 to 17.33 | 0.94 | 0.03 | 0.550 | O 90% |
| 139 | 17.20 to 17.54 | 0.85 | 0.04 | 0.545 | O 89% |
| 140 | 17.34 to 17.69 | 0.85 | 0.03 | 0.539 | O 91% |
| 141 | 17.58 to 17.78 | 0.80 | 0.03 | 0.534 | O 91% |
| 142 | 17.68 to 18.08 | 0.81 | 0.02 | 0.527 | O 93% |
| 143 | 17.80 to 18.17 | 0.81 | 0.02 | 0.523 | O 92% |
| 144 | 17.86 to 18.28 | 0.81 | 0.02 | 0.518 | O 93% |
| 145 | 17.97 to 18.41 | 0.79 | 0.02 | 0.515 | O 93% |
| 146 | 18.01 to 18.50 | 0.82 | 0.02 | 0.511 | O 95% |
| 147 | 18.11 to 18.57 | 0.80 | 0.02 | 0.508 | O 95% |
| 148 | 18.21 to 18.66 | 0.83 | 0.02 | 0.505 | O 95% |
| 149 | 18.47 to 18.82 | 0.84 | 0.02 | 0.497 | O 94% |
| 150 | 18.72 to 18.98 | 0.81 | 0.03 | 0.494 | O 93% |
| 151 | 18.87 to 19.71 | 0.67 | 0.05 | 0.476 | O 90% |
| 152 | 19.27 to 19.79 | 0.63 | 0.03 | 0.469 | O 92% |
| 153 | 19.48 to 19.81 | 0.60 | 0.03 | 0.465 | O 93% |
| 154 | 19.70 to 19.83 | 0.56 | 0.03 | 0.461 | O 95% |
| 155 | 19.78 to 19.89 | 0.55 | 0.02 | 0.459 | O 96% |
| 156 | 19.86 to 19.94 | 0.55 | 0.02 | 0.457 | O 96% |
| 157 | 19.91 to 19.98 | 0.56 | 0.02 | 0.455 | O 96% |
| 158 | 19.96 to 20.01 | 0.55 | 0.01 | 0.454 | O 96% |
| 159 | 19.96 to 20.06 | 0.56 | 0.01 | 0.453 | O 96% |
| 160 | 20.04 to 20.12 | 0.56 | 0.01 | 0.451 | O 96% |
| 161 | 20.10 to 20.17 | 0.56 | 0.02 | 0.450 | O 96% |
| 162 | 20.15 to 20.22 | 0.58 | 0.02 | 0.448 | O 96% |
| 163 | 20.17 to 20.26 | 0.60 | 0.01 | 0.447 | O 96% |
| 164 | 20.23 to 20.33 | 0.61 | 0.02 | 0.445 | O 95% |
| 165 | 20.28 to 20.38 | 0.61 | 0.02 | 0.443 | O 95% |
| 166 | 20.33 to 20.42 | 0.61 | 0.02 | 0.441 | O 96% |
| 167 | 20.37 to 20.46 | 0.62 | 0.02 | 0.440 | O 95% |
| 168 | 20.42 to 20.54 | 0.64 | 0.03 | 0.438 | O 95% |
| 169 | 20.48 to 20.60 | 0.67 | 0.03 | 0.436 | O 94% |
| 170 | 20.54 to 20.69 | 0.69 | 0.02 | 0.434 | O 94% |
| 171 | 20.61 to 20.74 | 0.73 | 0.02 | 0.432 | O 94% |
| 172 | 20.68 to 20.80 | 0.71 | 0.02 | 0.430 | O 94% |
| 173 | 20.73 to 20.87 | 0.74 | 0.02 | 0.427 | O 94% |
| 174 | 20.82 to 20.93 | 0.73 | 0.02 | 0.425 | O 95% |
| 175 | 20.84 to 20.99 | 0.73 | 0.02 | 0.424 | O 94% |
| 176 | 20.98 to 21.25 | 0.70 | 0.02 | 0.420 | O 94% |
| 177 | 21.60 to 21.63 | 0.55 | 0.00 | 0.402 | O 98% |
| 178 | 21.94 to 22.01 | 0.58 | 0.01 | 0.391 | O 98% |
| 179 | 22.16 to 22.32 | 0.57 | 0.01 | 0.383 | O 97% |
| 180 | 22.23 to 22.58 | 0.58 | 0.02 | 0.380 | O 97% |

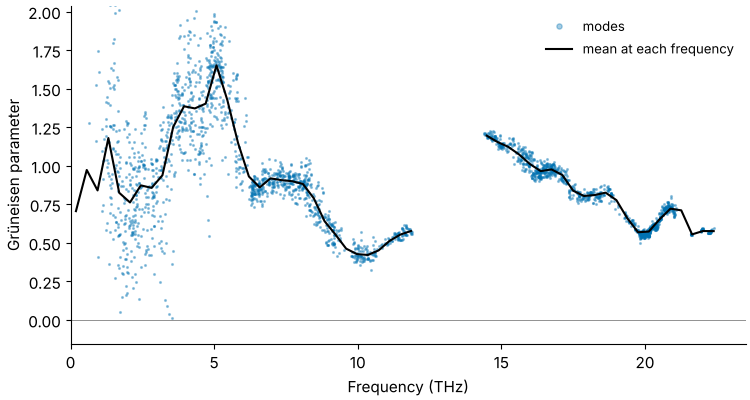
The volume Grüneisen parameters of 2,500 modes of F1-1 picked at random from the mesh, of which 10 lie outside the plot. A positive one softens as the crystal swells. Modes with a negative one hold 0.3% of the heat capacity at 300 K.

#### Expansion to first order

Warming at a fixed cell builds up a thermal pressure, positive in compression, whose slope with temperature is Σ c·γᵢ/V over the modes, where c is a mode's heat capacity. Letting the cell yield turns that into α = S·Σ c·γ/V. At 300 K, Cv = 2.2749 k per atom and V = 15.296 Å³ per atom, so Cv/V = 2.0534 MPa/K.

| Direction | γ, weighted by heat capacity | Thermal pressure's slope (MPa/K) | α (10⁻⁶/K) |
| --- | --- | --- | --- |
| xx | 0.930 | 1.910 | 5.42 |
| yy | 0.925 | 1.898 | 6.06 |
| zz | 0.994 | 2.042 | 13.86 |
| yz | −0.010 | −0.021 | −2.64 |
| xz | −0.017 | −0.035 | −2.81 |
| xy | 0.003 | 0.006 | 0.53 |

The first three add up to a volume coefficient of 25.3×10⁻⁶/K, and the shears are engineering strains. The tensor's principal values are 5.2, 5.8, 14.3×10⁻⁶/K. Zero-point motion alone swells the static cell by 0.69% in volume. The heat capacity at constant pressure adds T·V·α·C·α, which is 0.0167 k per atom at 300 K.

| T (K) | γ = αBV/Cv | α along a (10⁻⁶/K) | along b | along c | α volume | Volume over the static one (%) | Cp (J/(K mol of atoms)) |
| --- | --- | --- | --- | --- | --- | --- | --- |
| 30 | 1.098 | 0.22 | 0.23 | 2.22 | 2.73 | 0.688 | 1.790 |
| 40 | 1.135 | 0.42 | 0.43 | 3.67 | 4.53 | 0.692 | 2.873 |
| 50 | 1.162 | 0.65 | 0.67 | 5.10 | 6.40 | 0.697 | 3.962 |
| 75 | 1.167 | 1.29 | 1.35 | 7.94 | 10.54 | 0.718 | 6.507 |
| 100 | 1.135 | 1.90 | 2.02 | 9.80 | 13.68 | 0.749 | 8.687 |
| 125 | 1.099 | 2.48 | 2.64 | 11.02 | 16.12 | 0.786 | 10.572 |
| 150 | 1.067 | 3.04 | 3.22 | 11.88 | 18.13 | 0.829 | 12.256 |
| 200 | 1.017 | 4.03 | 4.25 | 13.03 | 21.30 | 0.928 | 15.127 |
| 250 | 0.985 | 4.82 | 5.06 | 13.77 | 23.64 | 1.041 | 17.365 |
| 300 | 0.964 | 5.42 | 5.67 | 14.28 | 25.34 | 1.163 | 19.054 |
| 350 | 0.949 | 5.86 | 6.12 | 14.64 | 26.58 | 1.293 | 20.318 |
| 400 | 0.940 | 6.19 | 6.45 | 14.91 | 27.50 | 1.429 | 21.271 |
| 450 | 0.933 | 6.44 | 6.70 | 15.10 | 28.19 | 1.568 | 22.001 |
| 500 | 0.927 | 6.63 | 6.89 | 15.26 | 28.72 | 1.710 | 22.571 |
| 600 | 0.920 | 6.89 | 7.16 | 15.46 | 29.45 | 2.001 | 23.389 |
| 700 | 0.916 | 7.06 | 7.33 | 15.60 | 29.92 | 2.298 | 23.942 |
| 800 | 0.913 | 7.18 | 7.44 | 15.69 | 30.24 | 2.599 | 24.340 |
| 900 | 0.911 | 7.26 | 7.53 | 15.75 | 30.46 | 2.903 | 24.642 |
| 1000 | 0.910 | 7.32 | 7.59 | 15.80 | 30.62 | 3.208 | 24.881 |

Under 30 K the mesh is too coarse for the few modes that count.

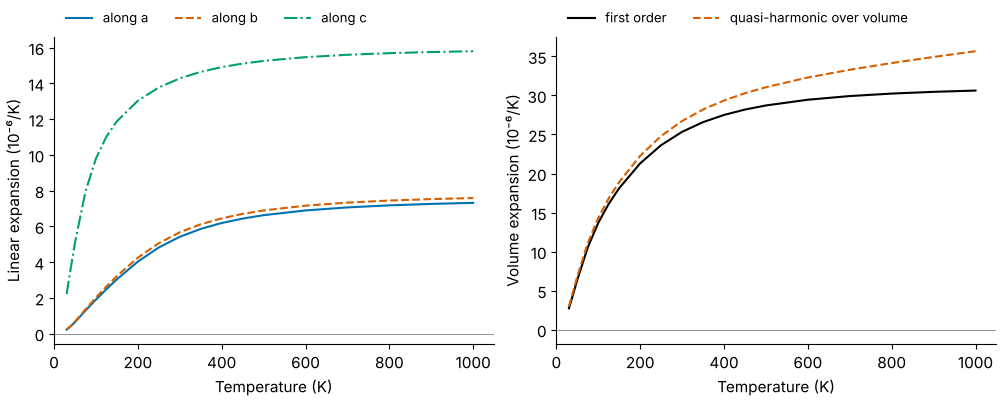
The coefficients of thermal expansion of F1-1, along the conventional cell's axes to first order (left) and of its volume (right). The quasi-harmonic curve ends where its least free energy leaves the volumes in the fit, or at 1,000 K.

#### The quasi-harmonic approximation over volume

At each of these volumes the cell's shape and the atoms were relaxed in the static potential, and the phonons were calculated again. Energies are in meV per atom, the static one being measured from the static minimum.

| Change (%) | Volume (Å³/atom) | Static energy | Static pressure (GPa) | Lowest mode (THz) | Mean (THz) | Phonons' free energy at 0 K | 300 K | 600 K | 900 K | In the fit |
| --- | --- | --- | --- | --- | --- | --- | --- | --- | --- | --- |
| −3.5 | 14.761 | 4.96 | 3.085 | 0.27 | 11.043 | 68.51 | 37.27 | −52.26 | −178.38 | yes |
| −2.0 | 14.990 | 1.56 | 1.675 | 0.27 | 10.909 | 67.68 | 35.92 | −54.56 | −181.70 | yes |
| −1.0 | 15.143 | 0.38 | 0.809 | 0.27 | 10.823 | 67.14 | 35.04 | −56.06 | −183.88 | yes |
| 0.0 | 15.296 | 0.00 | 0.000 | 0.26 | 10.739 | 66.62 | 34.16 | −57.57 | −186.07 | yes |
| 1.0 | 15.449 | 0.36 | −0.753 | 0.26 | 10.658 | 66.12 | 33.30 | −59.06 | −188.23 | yes |
| 2.0 | 15.602 | 1.42 | −1.452 | 0.26 | 10.580 | 65.64 | 32.46 | −60.51 | −190.33 | yes |
| 3.5 | 15.831 | 4.19 | −2.399 | 0.26 | 10.469 | 64.94 | 31.21 | −62.69 | −193.51 | yes |
| 5.0 | 16.061 | 8.23 | −3.215 | 0.25 | 10.366 | 64.31 | 30.03 | −64.76 | −196.53 | yes |
| 7.0 | 16.367 | 15.23 | −4.066 | 0.24 | 10.248 | 63.57 | 28.55 | −67.41 | −200.40 | yes |
| 9.5 | 16.749 | 25.65 | −4.496 | 0.32i | 10.175 | 63.12 | 27.50 | −69.28 | −203.12 | no |

Modes that are imaginary or under 0.1 THz are left out of the sums, and take their entropy with them. So the fit uses the longest run of volumes round the static one in which a real lowest mode keeps a third of its frequency, the share that is left out changes by under 0.05%, the cell relaxed, and the results lie on smooth curves.

The static energy is fitted by a third-order Birch–Murnaghan curve, which gives the calculated pressures within 0.08 GPa, and the phonons' free energy by a parabola, which misses it at 300 K by at most 0.022 meV per atom. Their sum F is least at the equilibrium volume. There B = V·∂²F/∂V², α = (∂s/∂V)/B with s the entropy, and Cp = Cv + T·V·B·α².

| T (K) | Volume (Å³/atom) | B (GPa) | α volume (10⁻⁶/K) | The same to first order | Cp (J/(K mol of atoms)) |
| --- | --- | --- | --- | --- | --- |
| 0 | 15.3981 | 76.4 | 0.0 | 0.0 | 0.000 |
| 50 | 15.3998 | 76.3 | 6.8 | 6.4 | 4.007 |
| 75 | 15.4034 | 76.1 | 11.1 | 10.5 | 6.563 |
| 100 | 15.4082 | 75.8 | 14.3 | 13.7 | 8.745 |
| 125 | 15.4142 | 75.6 | 16.8 | 16.1 | 10.634 |
| 150 | 15.4210 | 75.3 | 18.9 | 18.1 | 12.323 |
| 200 | 15.4371 | 74.7 | 22.3 | 21.3 | 15.202 |
| 250 | 15.4556 | 74.1 | 24.8 | 23.6 | 17.444 |
| 300 | 15.4752 | 73.5 | 26.7 | 25.3 | 19.134 |
| 350 | 15.4965 | 72.8 | 28.2 | 26.6 | 20.397 |
| 400 | 15.5190 | 72.1 | 29.4 | 27.5 | 21.350 |
| 450 | 15.5423 | 71.5 | 30.3 | 28.2 | 22.080 |
| 500 | 15.5660 | 70.8 | 31.1 | 28.7 | 22.650 |
| 600 | 15.6154 | 69.4 | 32.3 | 29.5 | 23.472 |
| 700 | 15.6668 | 68.1 | 33.3 | 29.9 | 24.033 |
| 800 | 15.7198 | 66.7 | 34.1 | 30.2 | 24.441 |
| 900 | 15.7740 | 65.4 | 34.9 | 30.5 | 24.757 |
| 1000 | 15.8298 | 64.0 | 35.7 | 30.6 | 25.014 |

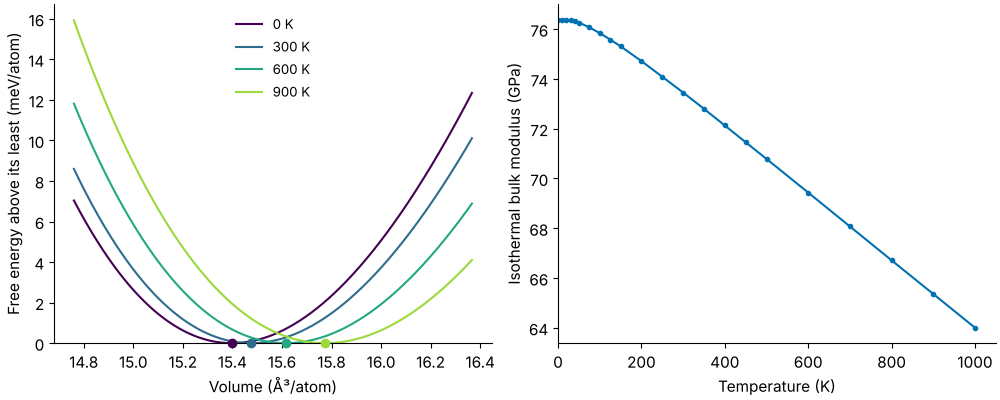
The fitted quasi-harmonic free energy of F1-1 against volume, each curve measured from its own lowest value, with a dot on each minimum that lies inside the range (left). The bulk modulus is the curvature at the minimum (right).

#### Error bars

The first-order calculation was repeated with a supercell of 1080 atoms, a mesh of 6×6×4 and strains of ±1.0%. Its lowest mode is 0.31 THz. At 300 K the two runs give the following.

| Run | α along a (10⁻⁶/K) | along b | along c | α volume | γ = αBV/Cv | Static B (GPa) | Cp (J/(K mol of atoms)) | Entropy (J/(K mol of atoms)) |
| --- | --- | --- | --- | --- | --- | --- | --- | --- |
| Main | 5.42 | 5.67 | 14.28 | 25.34 | 0.96 | 78.09 | 19.05 | 21.52 |
| Repeated | 5.51 | 5.58 | 14.37 | 25.36 | 0.96 | 78.06 | 19.05 | 21.52 |

The fit over volume was repeated without an outer volume.

| Fit | B (GPa) | α volume (10⁻⁶/K) |
| --- | --- | --- |
| All volumes | 73.45 | 26.72 |
| Without the smallest | 74.18 | 26.54 |
| Without the largest | 73.57 | 26.74 |

| Value | Source | Arithmetic | Change |
| --- | --- | --- | --- |
| Volume expansion, first order (10⁻⁶/K) | supercell, mesh and strain | 25.36 − 25.34 | 0.02 |
| Volume expansion, first order (10⁻⁶/K) | the two theories | 26.72 − 25.34 | 1.38 |
| Volume expansion, quasi-harmonic over volume (10⁻⁶/K) | the two theories | 25.34 − 26.72 | −1.38 |
| Volume expansion, quasi-harmonic over volume (10⁻⁶/K) | the fit's range | 26.54 − 26.72 | −0.18 |
| Grüneisen parameter, αBV/Cv | supercell, mesh and strain | 0.96 − 0.96 | 0.00 |
| Grüneisen parameter, αBV/Cv | the two theories | 1.38 × 0.0380, which is BV/Cv in 10⁶ K | 0.05 |
| Cp (J/(K mol of atoms)) | supercell, mesh and strain | 19.05 − 19.05 | 0.00 |
| Cp (J/(K mol of atoms)) | the expansion's bar | 2 × 1.38/25.34 × 0.14, which is Cp − Cv | 0.02 |
| Vibrational entropy (J/(K mol of atoms)) | supercell, mesh and strain | 21.52 − 21.52 | 0.00 |
| Static bulk modulus (GPa) | supercell, mesh and strain | 78.06 − 78.09 | −0.03 |
| Bulk modulus, quasi-harmonic over volume (GPa) | the fit's range | 74.18 − 73.45 | 0.73 |

A value's bar is the root of the sum of the squares of its changes, and at least one in the last place that is printed.

### The polymorph's values

| At 300 K | Value | Error bar | The bar covers |
| --- | --- | --- | --- |
| Volume expansion, first order (10⁻⁶/K) | 25.3 | ±1.4 | supercell, mesh and strain; the two theories |
| Volume expansion, quasi-harmonic over volume (10⁻⁶/K) | 26.7 | ±1.4 | the two theories; the fit's range |
| Grüneisen parameter, αBV/Cv | 0.96 | ±0.05 | supercell, mesh and strain; the two theories |
| Cp (J/(K mol of atoms)) | 19.05 | ±0.02 | supercell, mesh and strain; the expansion's bar |
| Vibrational entropy (J/(K mol of atoms)) | 21.52 | ±0.01 | supercell, mesh and strain |
| Static bulk modulus (GPa) | 78.1 | ±0.1 | supercell, mesh and strain |
| Bulk modulus, quasi-harmonic over volume (GPa) | 73.5 | ±0.7 | the fit's range |
| Cp (J/(g K)) | 0.363 | ±0.001 | supercell, mesh and strain; the expansion's bar |
| Debye temperature of the hot limit, from the mean square frequency (K) | 783 | not calculated | nothing |

The linear expansion of F1-1 at 300 K, to first order and in 10⁻⁶/K, is:

| Run | Along a | Along b | Along c | Least principal value | Middle | Greatest |
| --- | --- | --- | --- | --- | --- | --- |
| Main | 5.4 | 5.7 | 14.3 | 5.2 | 5.8 | 14.3 |
| Repeated with other settings | 5.5 | 5.6 | 14.4 | 5.3 | 5.7 | 14.4 |

No bar covers anharmonicity beyond the quasi-harmonic level or the functional's error. With the force constants interpolated between the supercell's own wave vectors, F1-1 has imaginary modes down to 0.10i THz, which are left out of any sum that meets them. At q = (0, 0, −1/6) in the conventional cell's reciprocal axes, interpolation gives 0.10i THz, and a supercell that holds that wave vector gives 0.25 THz. So that mode is an artefact of the interpolation. No separate long-range electric term is added to the phonons, so the splitting of longitudinal from transverse optical modes is missing at Γ and rough near it. Values above room temperature assume that the phase survives.

## Thermal conductivity of the lattice of polymorph F1-1

The phonons here are calculated in the learned interatomic potential that was used for the structure search.

Phonons carry heat in two ways. Each mode travels as a particle until it is scattered, which gives κ = Σ c·v·v·τ/V from its heat capacity c, group velocity v and lifetime τ. Where branches lie closer together than their widths, heat also passes between them like a wave. That second part, the coherence, comes from the terms of the Green–Kubo formula that join two different branches at one wave vector, each weighted by a Lorentzian of their difference in frequency with the sum of their widths. It is negligible in simple crystals, but its share grows with temperature, and it can dominate in large or soft cells. Both need the modes' widths, and so the cubic part of the energy.

### Polymorph F1-1

The structure (60 atoms in the primitive cell) is at rest in the potential, and its harmonic constants come from a supercell of 2760 atoms.

#### How anharmonic it is

Six supercells were drawn at each temperature from the harmonic phonons' own distribution of displacements, with zero-point motion and without modes under 0.3 THz. The measure is the rms of the force that the harmonic constants miss, over the rms of the whole force. The test's supercell is smaller than the phonons', and has harmonic constants of its own. Perturbation theory is taken here to be rough where that passes 0.4.

| T (K) | All atoms | O | K | Sb | Au | Tl |
| --- | --- | --- | --- | --- | --- | --- |
| 100 | 0.165 | 0.156 | 0.196 | 0.178 | 0.153 | 0.157 |
| 300 | 0.192 | 0.187 | 0.255 | 0.194 | 0.206 | 0.288 |
| 600 | 0.261 | 0.255 | 0.362 | 0.258 | 0.244 | 0.337 |

#### Third-order force constants

Each atom of the primitive cell was moved by ±0.03 Å along each axis, together with each atom within 5.59 Å of it, in a supercell of 180 atoms. That took 111,384 supercells. From the force F on a third atom, Φ = −[F(+,+) − F(+,−) − F(−,+) + F(−,−)]/(4h²), where h is the step. The constants were kept for the 77,250 ordered sets of three atoms, the first in the primitive cell, that all lie within that range of one another. They should not depend on the order of the three, and averaging over the orders changed them by 0.50%. They should also sum to zero over any one atom, since moving the whole crystal costs nothing. The cut-off breaks that rule slightly, and restoring it changed them by 0.63%.

#### Widths

A mode decays into two others, or merges with one, at a rate given by the golden rule, and its width is that rate over 2π. The sum runs over a mesh of 75 wave vectors, of which 38 are distinct, with tetrahedra for the conservation of energy. Natural isotopes add a width that doesn't depend on temperature. Widths here are full widths in THz, and a lifetime is τ = 1/(2π × width). These are the optical modes at Γ. The rule fails for a mode that is wider than its frequency, and overstates the isotopes' width in a flat branch. No separate long-range electric term is added to the phonons, so the splitting of longitudinal from transverse optical modes is missing at Γ and rough near it.

| Mode | THz | Width at 100 K | 300 K | 600 K | From isotopes | Lifetime at 300 K (ps) |
| --- | --- | --- | --- | --- | --- | --- |
| 4 | 1.07 | 0.0070 | 0.0243 | 0.0495 | 0.0000 | 6.54 |
| 5 | 1.24 | 0.0055 | 0.0214 | 0.0442 | 0.0000 | 7.42 |
| 6 | 1.38 | 0.0104 | 0.0349 | 0.0709 | 0.0000 | 4.55 |
| 7 | 1.48 | 0.0083 | 0.0295 | 0.0602 | 0.0001 | 5.38 |
| 8 | 1.56 | 0.0056 | 0.0190 | 0.0388 | 0.0001 | 8.33 |
| 9 | 1.72 | 0.0061 | 0.0210 | 0.0428 | 0.0001 | 7.55 |
| 10 | 1.85 | 0.0039 | 0.0142 | 0.0293 | 0.0000 | 11.2 |
| 11 | 1.99 | 0.0056 | 0.0202 | 0.0415 | 0.0002 | 7.82 |
| 12 | 2.03 | 0.0039 | 0.0140 | 0.0290 | 0.0000 | 11.3 |
| 13 | 2.11 | 0.0059 | 0.0214 | 0.0443 | 0.0000 | 7.42 |
| 14 | 2.18 | 0.0032 | 0.0117 | 0.0243 | 0.0000 | 13.5 |
| 15 | 2.24 | 0.0049 | 0.0170 | 0.0349 | 0.0001 | 9.34 |
| 16 | 2.54 | 0.0141 | 0.0487 | 0.0997 | 0.0011 | 3.19 |
| 17 | 2.58 | 0.0184 | 0.0655 | 0.1350 | 0.0002 | 2.42 |
| 18 | 2.60 | 0.0132 | 0.0537 | 0.1126 | 0.0002 | 2.95 |
| 19 | 2.67 | 0.0156 | 0.0547 | 0.1128 | 0.0001 | 2.90 |
| 20 | 2.77 | 0.0129 | 0.0480 | 0.0996 | 0.0002 | 3.30 |
| 21 | 2.82 | 0.0098 | 0.0362 | 0.0753 | 0.0003 | 4.36 |
| 22 | 2.97 | 0.0122 | 0.0455 | 0.0947 | 0.0005 | 3.47 |
| 23 | 3.08 | 0.0132 | 0.0472 | 0.0979 | 0.0002 | 3.36 |
| 24 | 3.13 | 0.0165 | 0.0572 | 0.1181 | 0.0002 | 2.77 |
| 25 | 3.22 | 0.0174 | 0.0629 | 0.1304 | 0.0004 | 2.51 |
| 26 | 3.42 | 0.0030 | 0.0161 | 0.0375 | 0.0001 | 9.80 |
| 27 | 3.43 | 0.0080 | 0.0349 | 0.0754 | 0.0002 | 4.53 |
| 28 | 3.46 | 0.0077 | 0.0328 | 0.0708 | 0.0001 | 4.83 |
| 29 | 3.52 | 0.0039 | 0.0181 | 0.0408 | 0.0001 | 8.75 |
| 30 | 3.53 | 0.0045 | 0.0202 | 0.0448 | 0.0003 | 7.77 |
| 31 | 3.59 | 0.0126 | 0.0488 | 0.1027 | 0.0003 | 3.24 |
| 32 | 3.74 | 0.0161 | 0.0592 | 0.1239 | 0.0006 | 2.66 |
| 33 | 3.80 | 0.0190 | 0.0755 | 0.1582 | 0.0016 | 2.06 |
| 34 | 3.85 | 0.0223 | 0.0854 | 0.1777 | 0.0011 | 1.84 |
| 35 | 3.90 | 0.0238 | 0.0847 | 0.1752 | 0.0016 | 1.84 |
| 36 | 3.95 | 0.0159 | 0.0643 | 0.1350 | 0.0011 | 2.43 |
| 37 | 4.01 | 0.0185 | 0.0758 | 0.1590 | 0.0004 | 2.09 |
| 38 | 4.04 | 0.0176 | 0.0755 | 0.1592 | 0.0005 | 2.09 |
| 39 | 4.11 | 0.0418 | 0.1302 | 0.2644 | 0.0028 | 1.20 |
| 40 | 4.24 | 0.0223 | 0.0809 | 0.1675 | 0.0017 | 1.93 |
| 41 | 4.35 | 0.0212 | 0.0822 | 0.1725 | 0.0013 | 1.91 |
| 42 | 4.58 | 0.0120 | 0.0480 | 0.1023 | 0.0011 | 3.25 |
| 43 | 4.72 | 0.0146 | 0.0555 | 0.1175 | 0.0011 | 2.81 |
| 44 | 4.82 | 0.0075 | 0.0384 | 0.0892 | 0.0011 | 4.04 |
| 45 | 4.91 | 0.0170 | 0.0634 | 0.1335 | 0.0027 | 2.41 |
| 46 | 4.93 | 0.0151 | 0.0584 | 0.1253 | 0.0011 | 2.68 |
| 47 | 4.98 | 0.0154 | 0.0605 | 0.1295 | 0.0021 | 2.54 |
| 48 | 4.99 | 0.0173 | 0.0632 | 0.1324 | 0.0033 | 2.39 |
| 49 | 5.03 | 0.0205 | 0.0737 | 0.1528 | 0.0050 | 2.02 |
| 50 | 5.10 | 0.0238 | 0.0834 | 0.1716 | 0.0026 | 1.85 |
| 51 | 5.12 | 0.0226 | 0.0799 | 0.1648 | 0.0029 | 1.92 |
| 52 | 5.17 | 0.0205 | 0.0729 | 0.1513 | 0.0015 | 2.14 |
| 53 | 5.21 | 0.0208 | 0.0730 | 0.1519 | 0.0059 | 2.02 |
| 54 | 5.42 | 0.0257 | 0.0867 | 0.1785 | 0.0016 | 1.80 |
| 55 | 5.56 | 0.0350 | 0.1107 | 0.2249 | 0.0047 | 1.38 |
| 56 | 5.86 | 0.0202 | 0.0689 | 0.1433 | 0.0029 | 2.22 |
| 57 | 5.97 | 0.0223 | 0.0713 | 0.1472 | 0.0002 | 2.22 |
| 58 | 5.98 | 0.0138 | 0.0506 | 0.1082 | 0.0005 | 3.11 |
| 59 | 6.07 | 0.0147 | 0.0519 | 0.1096 | 0.0001 | 3.06 |
| 60 | 6.12 | 0.0148 | 0.0513 | 0.1074 | 0.0006 | 3.07 |
| 61 | 6.15 | 0.0166 | 0.0557 | 0.1158 | 0.0005 | 2.83 |
| 62 | 6.19 | 0.0192 | 0.0620 | 0.1279 | 0.0002 | 2.56 |
| 63 | 6.24 | 0.0201 | 0.0666 | 0.1385 | 0.0001 | 2.39 |
| 64 | 6.33 | 0.0201 | 0.0670 | 0.1395 | 0.0006 | 2.36 |
| 65 | 6.43 | 0.0220 | 0.0727 | 0.1515 | 0.0010 | 2.16 |
| 66 | 6.50 | 0.0280 | 0.0897 | 0.1853 | 0.0009 | 1.76 |
| 67 | 6.54 | 0.0229 | 0.0761 | 0.1585 | 0.0006 | 2.08 |
| 68 | 6.58 | 0.0251 | 0.0800 | 0.1653 | 0.0010 | 1.96 |
| 69 | 6.69 | 0.0272 | 0.0852 | 0.1753 | 0.0007 | 1.85 |
| 70 | 6.81 | 0.0297 | 0.0970 | 0.2019 | 0.0006 | 1.63 |
| 71 | 6.90 | 0.0377 | 0.1179 | 0.2448 | 0.0003 | 1.35 |
| 72 | 6.94 | 0.0372 | 0.1153 | 0.2385 | 0.0006 | 1.37 |
| 73 | 7.21 | 0.0281 | 0.0955 | 0.2018 | 0.0006 | 1.66 |
| 74 | 7.30 | 0.0449 | 0.1386 | 0.2858 | 0.0009 | 1.14 |
| 75 | 7.37 | 0.0376 | 0.1247 | 0.2608 | 0.0009 | 1.27 |
| 76 | 7.45 | 0.0427 | 0.1351 | 0.2810 | 0.0008 | 1.17 |
| 77 | 7.60 | 0.0366 | 0.1151 | 0.2387 | 0.0022 | 1.36 |
| 78 | 7.73 | 0.0453 | 0.1467 | 0.3060 | 0.0005 | 1.08 |
| 79 | 7.82 | 0.0454 | 0.1444 | 0.3002 | 0.0005 | 1.10 |
| 80 | 7.94 | 0.0453 | 0.1476 | 0.3091 | 0.0015 | 1.07 |
| 81 | 8.00 | 0.0422 | 0.1405 | 0.2957 | 0.0025 | 1.11 |
| 82 | 8.14 | 0.0379 | 0.1171 | 0.2424 | 0.0013 | 1.34 |
| 83 | 8.24 | 0.0325 | 0.1192 | 0.2559 | 0.0020 | 1.31 |
| 84 | 8.34 | 0.0336 | 0.1087 | 0.2280 | 0.0011 | 1.45 |
| 85 | 8.41 | 0.0245 | 0.0778 | 0.1624 | 0.0012 | 2.01 |
| 86 | 8.50 | 0.0470 | 0.1390 | 0.2859 | 0.0008 | 1.14 |
| 87 | 8.65 | 0.0280 | 0.0891 | 0.1864 | 0.0008 | 1.77 |
| 88 | 8.82 | 0.0304 | 0.0931 | 0.1933 | 0.0007 | 1.70 |
| 89 | 9.16 | 0.0168 | 0.0660 | 0.1440 | 0.0017 | 2.35 |
| 90 | 9.21 | 0.0159 | 0.0662 | 0.1453 | 0.0014 | 2.36 |
| 91 | 9.27 | 0.0184 | 0.0801 | 0.1768 | 0.0009 | 1.96 |
| 92 | 9.28 | 0.0182 | 0.0778 | 0.1711 | 0.0007 | 2.03 |
| 93 | 9.41 | 0.0223 | 0.0930 | 0.2039 | 0.0003 | 1.71 |
| 94 | 9.43 | 0.0208 | 0.0874 | 0.1918 | 0.0002 | 1.82 |
| 95 | 9.48 | 0.0212 | 0.0814 | 0.1771 | 0.0002 | 1.95 |
| 96 | 9.51 | 0.0256 | 0.0989 | 0.2142 | 0.0000 | 1.61 |
| 97 | 9.53 | 0.0276 | 0.1011 | 0.2173 | 0.0000 | 1.57 |
| 98 | 9.60 | 0.0241 | 0.0977 | 0.2133 | 0.0001 | 1.63 |
| 99 | 9.63 | 0.0246 | 0.1018 | 0.2230 | 0.0001 | 1.56 |
| 100 | 9.70 | 0.0301 | 0.1071 | 0.2293 | 0.0002 | 1.48 |
| 101 | 9.75 | 0.0283 | 0.1125 | 0.2447 | 0.0002 | 1.41 |
| 102 | 9.83 | 0.0353 | 0.1288 | 0.2766 | 0.0003 | 1.23 |
| 103 | 9.96 | 0.0314 | 0.1114 | 0.2396 | 0.0007 | 1.42 |
| 104 | 9.99 | 0.0301 | 0.1066 | 0.2278 | 0.0007 | 1.48 |
| 105 | 11.45 | 0.0263 | 0.0955 | 0.2054 | 0.0002 | 1.66 |
| 106 | 11.57 | 0.0366 | 0.1137 | 0.2384 | 0.0013 | 1.38 |
| 107 | 11.72 | 0.0271 | 0.0943 | 0.2013 | 0.0005 | 1.68 |
| 108 | 11.91 | 0.0327 | 0.1041 | 0.2186 | 0.0000 | 1.53 |
| 109 | 14.36 | 0.0849 | 0.2370 | 0.4839 | 0.0001 | 0.671 |
| 110 | 14.49 | 0.0706 | 0.2028 | 0.4153 | 0.0005 | 0.783 |
| 111 | 14.58 | 0.0719 | 0.2171 | 0.4485 | 0.0027 | 0.724 |
| 112 | 14.65 | 0.0713 | 0.2073 | 0.4252 | 0.0014 | 0.763 |
| 113 | 14.88 | 0.0748 | 0.2132 | 0.4369 | 0.0022 | 0.739 |
| 114 | 14.99 | 0.1013 | 0.2594 | 0.5226 | 0.0030 | 0.607 |
| 115 | 15.08 | 0.0769 | 0.2139 | 0.4368 | 0.0031 | 0.733 |
| 116 | 15.15 | 0.0872 | 0.2384 | 0.4854 | 0.0004 | 0.666 |
| 117 | 15.44 | 0.0946 | 0.2260 | 0.4477 | 0.0010 | 0.701 |
| 118 | 15.51 | 0.1004 | 0.2321 | 0.4566 | 0.0013 | 0.682 |
| 119 | 15.61 | 0.0753 | 0.1999 | 0.4048 | 0.0023 | 0.787 |
| 120 | 15.66 | 0.0777 | 0.2007 | 0.4043 | 0.0011 | 0.789 |
| 121 | 16.08 | 0.0815 | 0.2137 | 0.4304 | 0.0043 | 0.730 |
| 122 | 16.15 | 0.0849 | 0.2178 | 0.4372 | 0.0050 | 0.714 |
| 123 | 16.22 | 0.1129 | 0.2559 | 0.5011 | 0.0047 | 0.611 |
| 124 | 16.27 | 0.0759 | 0.1951 | 0.3908 | 0.0046 | 0.797 |
| 125 | 16.33 | 0.0765 | 0.1806 | 0.3561 | 0.0043 | 0.861 |
| 126 | 16.35 | 0.1101 | 0.2448 | 0.4774 | 0.0040 | 0.640 |
| 127 | 16.48 | 0.1127 | 0.2614 | 0.5134 | 0.0020 | 0.604 |
| 128 | 16.54 | 0.1053 | 0.2468 | 0.4872 | 0.0034 | 0.636 |
| 129 | 16.56 | 0.1059 | 0.2376 | 0.4635 | 0.0041 | 0.658 |
| 130 | 16.60 | 0.0948 | 0.2134 | 0.4163 | 0.0045 | 0.730 |
| 131 | 16.76 | 0.1049 | 0.2510 | 0.4965 | 0.0035 | 0.626 |
| 132 | 16.78 | 0.1069 | 0.2460 | 0.4834 | 0.0058 | 0.632 |
| 133 | 16.81 | 0.0883 | 0.2071 | 0.4073 | 0.0017 | 0.762 |
| 134 | 16.88 | 0.0949 | 0.2096 | 0.4071 | 0.0044 | 0.744 |
| 135 | 16.94 | 0.0775 | 0.1875 | 0.3701 | 0.0016 | 0.842 |
| 136 | 17.02 | 0.1064 | 0.2485 | 0.4881 | 0.0002 | 0.640 |
| 137 | 17.06 | 0.0958 | 0.2267 | 0.4453 | 0.0032 | 0.692 |
| 138 | 17.09 | 0.0860 | 0.1994 | 0.3904 | 0.0035 | 0.784 |
| 139 | 17.17 | 0.0929 | 0.2293 | 0.4547 | 0.0006 | 0.692 |
| 140 | 17.34 | 0.0752 | 0.1892 | 0.3756 | 0.0011 | 0.837 |
| 141 | 17.64 | 0.0874 | 0.2134 | 0.4204 | 0.0036 | 0.733 |
| 142 | 17.71 | 0.0731 | 0.1956 | 0.3915 | 0.0027 | 0.803 |
| 143 | 17.80 | 0.0761 | 0.2043 | 0.4083 | 0.0015 | 0.773 |
| 144 | 17.84 | 0.0719 | 0.1800 | 0.3556 | 0.0022 | 0.873 |
| 145 | 17.94 | 0.0740 | 0.1882 | 0.3729 | 0.0020 | 0.837 |
| 146 | 17.99 | 0.0828 | 0.1969 | 0.3851 | 0.0026 | 0.798 |
| 147 | 18.09 | 0.0765 | 0.1913 | 0.3773 | 0.0029 | 0.819 |
| 148 | 18.14 | 0.0909 | 0.2118 | 0.4123 | 0.0018 | 0.745 |
| 149 | 18.20 | 0.0741 | 0.1834 | 0.3608 | 0.0029 | 0.854 |
| 150 | 18.83 | 0.0661 | 0.1619 | 0.3161 | 0.0060 | 0.948 |
| 151 | 18.88 | 0.0650 | 0.1594 | 0.3114 | 0.0001 | 0.998 |
| 152 | 19.73 | 0.1212 | 0.2301 | 0.4247 | 0.0051 | 0.677 |
| 153 | 19.81 | 0.0915 | 0.1737 | 0.3204 | 0.0205 | 0.820 |
| 154 | 19.82 | 0.1013 | 0.1909 | 0.3515 | 0.0156 | 0.771 |
| 155 | 19.85 | 0.0951 | 0.1813 | 0.3346 | 0.0187 | 0.796 |
| 156 | 19.89 | 0.0980 | 0.1881 | 0.3477 | 0.0117 | 0.796 |
| 157 | 19.92 | 0.1107 | 0.2090 | 0.3850 | 0.0060 | 0.740 |
| 158 | 19.96 | 0.1046 | 0.1956 | 0.3594 | 0.0570 | 0.630 |
| 159 | 19.96 | 0.1505 | 0.2801 | 0.5142 | 0.0311 | 0.511 |
| 160 | 20.07 | 0.0893 | 0.1699 | 0.3134 | 0.0145 | 0.863 |
| 161 | 20.11 | 0.0943 | 0.1768 | 0.3249 | 0.0173 | 0.820 |
| 162 | 20.18 | 0.1225 | 0.2219 | 0.4050 | 0.0242 | 0.647 |
| 163 | 20.23 | 0.1195 | 0.2204 | 0.4035 | 0.0134 | 0.681 |
| 164 | 20.30 | 0.1107 | 0.2048 | 0.3751 | 0.0096 | 0.742 |
| 165 | 20.33 | 0.0870 | 0.1630 | 0.2993 | 0.0095 | 0.923 |
| 166 | 20.37 | 0.1053 | 0.1975 | 0.3626 | 0.0285 | 0.704 |
| 167 | 20.44 | 0.1022 | 0.1934 | 0.3560 | 0.0044 | 0.805 |
| 168 | 20.50 | 0.1012 | 0.1883 | 0.3452 | 0.0067 | 0.816 |
| 169 | 20.54 | 0.0901 | 0.1700 | 0.3125 | 0.0140 | 0.865 |
| 170 | 20.55 | 0.0917 | 0.1734 | 0.3191 | 0.0067 | 0.883 |
| 171 | 20.61 | 0.0808 | 0.1530 | 0.2814 | 0.0088 | 0.983 |
| 172 | 20.69 | 0.1073 | 0.1984 | 0.3630 | 0.0086 | 0.769 |
| 173 | 20.75 | 0.1015 | 0.1934 | 0.3562 | 0.0177 | 0.754 |
| 174 | 20.81 | 0.1123 | 0.2157 | 0.3976 | 0.0208 | 0.673 |
| 175 | 20.84 | 0.0947 | 0.1797 | 0.3302 | 0.0059 | 0.858 |
| 176 | 21.01 | 0.0878 | 0.1674 | 0.3080 | 0.0743 | 0.658 |
| 177 | 21.60 | 0.1489 | 0.2567 | 0.4613 | 0.2951 | 0.288 |
| 178 | 21.94 | 0.1403 | 0.2376 | 0.4248 | 0.0073 | 0.650 |
| 179 | 22.18 | 0.1101 | 0.1860 | 0.3323 | 0.0308 | 0.734 |
| 180 | 22.35 | 0.1189 | 0.2004 | 0.3576 | 0.0144 | 0.741 |

Over the whole mesh at 300 K, with the branches numbered by frequency and the means weighted by heat capacity:

| Branch | Mean THz | Heat capacity (kJ/(m³ K)) | Mean speed (km/s) | Mean width (THz) | Particle conductivity (mW/(m K)) |
| --- | --- | --- | --- | --- | --- |
| 1 | 0.99 | 14.8 | 1.438 | 0.0137 | 332.1 |
| 2 | 1.11 | 14.8 | 1.205 | 0.0154 | 372.6 |
| 3 | 1.27 | 14.8 | 0.719 | 0.0195 | 35.6 |
| 4 | 1.37 | 15.0 | 0.624 | 0.0185 | 39.4 |
| 5 | 1.46 | 15.0 | 0.613 | 0.0196 | 55.5 |
| 6 | 1.55 | 15.0 | 0.475 | 0.0186 | 15.2 |
| 7 | 1.63 | 15.0 | 0.417 | 0.0164 | 11.0 |
| 8 | 1.70 | 15.0 | 0.469 | 0.0152 | 15.3 |
| 9 | 1.79 | 14.9 | 0.729 | 0.0155 | 49.0 |
| 10 | 1.89 | 14.9 | 0.639 | 0.0159 | 27.8 |
| 11 | 1.97 | 14.9 | 0.505 | 0.0184 | 14.8 |
| 12 | 2.05 | 14.9 | 0.502 | 0.0170 | 16.2 |
| 13 | 2.13 | 14.9 | 0.500 | 0.0164 | 16.8 |
| 14 | 2.19 | 14.9 | 0.525 | 0.0191 | 13.9 |
| 15 | 2.27 | 14.9 | 0.518 | 0.0231 | 12.2 |
| 16 | 2.36 | 14.9 | 0.684 | 0.0279 | 20.1 |
| 17 | 2.44 | 14.9 | 0.486 | 0.0353 | 9.0 |
| 18 | 2.50 | 14.8 | 0.505 | 0.0370 | 9.2 |
| 19 | 2.56 | 14.8 | 0.473 | 0.0436 | 5.7 |
| 20 | 2.64 | 14.8 | 0.551 | 0.0461 | 8.2 |
| 21 | 2.73 | 14.8 | 0.452 | 0.0438 | 5.4 |
| 22 | 2.82 | 14.8 | 0.636 | 0.0390 | 17.8 |
| 23 | 2.92 | 14.8 | 0.898 | 0.0400 | 32.0 |
| 24 | 3.02 | 14.8 | 0.868 | 0.0441 | 20.3 |
| 25 | 3.12 | 14.7 | 1.161 | 0.0475 | 34.9 |
| 26 | 3.20 | 14.7 | 0.841 | 0.0481 | 17.2 |
| 27 | 3.27 | 14.7 | 0.697 | 0.0513 | 10.1 |
| 28 | 3.36 | 14.7 | 0.444 | 0.0496 | 3.9 |
| 29 | 3.45 | 14.7 | 0.557 | 0.0545 | 5.1 |
| 30 | 3.55 | 14.6 | 0.461 | 0.0564 | 3.5 |
| 31 | 3.65 | 14.6 | 0.368 | 0.0659 | 1.9 |
| 32 | 3.71 | 14.6 | 0.327 | 0.0689 | 1.8 |
| 33 | 3.78 | 14.6 | 0.404 | 0.0699 | 2.5 |
| 34 | 3.83 | 14.6 | 0.556 | 0.0707 | 6.5 |
| 35 | 3.90 | 14.6 | 0.520 | 0.0777 | 6.9 |
| 36 | 3.98 | 14.5 | 0.402 | 0.0776 | 2.1 |
| 37 | 4.09 | 14.5 | 0.530 | 0.0792 | 5.8 |
| 38 | 4.17 | 14.5 | 0.502 | 0.0747 | 4.4 |
| 39 | 4.24 | 14.5 | 0.474 | 0.0671 | 3.8 |
| 40 | 4.31 | 14.5 | 0.527 | 0.0633 | 4.3 |
| 41 | 4.43 | 14.4 | 0.530 | 0.0622 | 7.0 |
| 42 | 4.52 | 14.4 | 0.552 | 0.0604 | 7.8 |
| 43 | 4.62 | 14.4 | 0.566 | 0.0589 | 5.9 |
| 44 | 4.71 | 14.4 | 0.403 | 0.0608 | 2.4 |
| 45 | 4.79 | 14.3 | 0.371 | 0.0667 | 1.8 |
| 46 | 4.85 | 14.3 | 0.356 | 0.0703 | 1.6 |
| 47 | 4.90 | 14.3 | 0.364 | 0.0707 | 1.7 |
| 48 | 4.97 | 14.3 | 0.378 | 0.0709 | 2.0 |
| 49 | 5.02 | 14.3 | 0.308 | 0.0772 | 1.2 |
| 50 | 5.08 | 14.2 | 0.292 | 0.0741 | 1.2 |
| 51 | 5.15 | 14.2 | 0.246 | 0.0742 | 0.8 |
| 52 | 5.20 | 14.2 | 0.251 | 0.0785 | 0.8 |
| 53 | 5.25 | 14.2 | 0.246 | 0.0745 | 0.8 |
| 54 | 5.35 | 14.2 | 0.508 | 0.0734 | 5.3 |
| 55 | 5.44 | 14.1 | 0.632 | 0.0815 | 5.8 |
| 56 | 5.53 | 14.1 | 0.971 | 0.0690 | 13.6 |
| 57 | 5.65 | 14.1 | 0.792 | 0.0828 | 11.3 |
| 58 | 5.78 | 14.0 | 0.803 | 0.0712 | 10.6 |
| 59 | 5.91 | 14.0 | 0.397 | 0.0851 | 1.9 |
| 60 | 6.11 | 13.9 | 0.311 | 0.0888 | 1.0 |
| 61 | 6.30 | 13.8 | 0.190 | 0.0661 | 0.7 |
| 62 | 6.35 | 13.8 | 0.205 | 0.0653 | 0.6 |
| 63 | 6.40 | 13.8 | 0.219 | 0.0656 | 0.9 |
| 64 | 6.47 | 13.8 | 0.271 | 0.0662 | 1.1 |
| 65 | 6.54 | 13.7 | 0.229 | 0.0672 | 0.8 |
| 66 | 6.62 | 13.7 | 0.293 | 0.0674 | 1.4 |
| 67 | 6.67 | 13.7 | 0.267 | 0.0706 | 0.9 |
| 68 | 6.78 | 13.7 | 0.431 | 0.0671 | 2.5 |
| 69 | 6.93 | 13.6 | 0.450 | 0.0764 | 2.3 |
| 70 | 7.01 | 13.6 | 0.553 | 0.0820 | 3.9 |
| 71 | 7.10 | 13.5 | 0.550 | 0.0866 | 4.2 |
| 72 | 7.19 | 13.5 | 0.786 | 0.0876 | 6.8 |
| 73 | 7.31 | 13.4 | 0.576 | 0.0885 | 5.3 |
| 74 | 7.37 | 13.4 | 0.753 | 0.0945 | 7.8 |
| 75 | 7.47 | 13.4 | 0.628 | 0.1098 | 3.8 |
| 76 | 7.54 | 13.3 | 0.516 | 0.1091 | 2.4 |
| 77 | 7.64 | 13.3 | 0.328 | 0.1082 | 1.0 |
| 78 | 7.73 | 13.3 | 0.532 | 0.1128 | 3.7 |
| 79 | 7.81 | 13.2 | 0.540 | 0.1191 | 3.4 |
| 80 | 7.95 | 13.2 | 0.324 | 0.1253 | 0.9 |
| 81 | 8.01 | 13.1 | 0.241 | 0.1276 | 0.5 |
| 82 | 8.12 | 13.1 | 0.223 | 0.1428 | 0.3 |
| 83 | 8.19 | 13.1 | 0.271 | 0.1604 | 0.4 |
| 84 | 8.24 | 13.0 | 0.249 | 0.1638 | 0.3 |
| 85 | 8.29 | 13.0 | 0.379 | 0.1625 | 0.9 |
| 86 | 8.35 | 13.0 | 0.408 | 0.1659 | 0.9 |
| 87 | 8.43 | 13.0 | 0.581 | 0.1451 | 2.2 |
| 88 | 8.55 | 12.9 | 0.762 | 0.1427 | 3.8 |
| 89 | 8.67 | 12.8 | 1.256 | 0.1162 | 13.6 |
| 90 | 8.72 | 12.8 | 1.160 | 0.1194 | 11.6 |
| 91 | 8.81 | 12.8 | 1.131 | 0.1211 | 9.0 |
| 92 | 8.87 | 12.8 | 0.960 | 0.1210 | 7.8 |
| 93 | 9.06 | 12.7 | 0.856 | 0.0982 | 7.2 |
| 94 | 9.11 | 12.6 | 0.863 | 0.0915 | 8.5 |
| 95 | 9.18 | 12.6 | 0.824 | 0.0877 | 7.5 |
| 96 | 9.26 | 12.6 | 0.826 | 0.0848 | 9.0 |
| 97 | 9.89 | 12.3 | 0.876 | 0.1024 | 5.7 |
| 98 | 10.00 | 12.2 | 0.805 | 0.1040 | 5.0 |
| 99 | 10.10 | 12.2 | 0.902 | 0.1004 | 6.4 |
| 100 | 10.19 | 12.1 | 0.889 | 0.0992 | 6.2 |
| 101 | 10.34 | 12.0 | 1.064 | 0.0930 | 10.0 |
| 102 | 10.42 | 12.0 | 1.066 | 0.0917 | 9.3 |
| 103 | 10.73 | 11.8 | 1.555 | 0.0891 | 22.7 |
| 104 | 10.95 | 11.7 | 1.163 | 0.0883 | 18.6 |
| 105 | 11.31 | 11.5 | 0.457 | 0.0983 | 1.6 |
| 106 | 11.41 | 11.5 | 0.531 | 0.1060 | 2.0 |
| 107 | 11.59 | 11.4 | 0.434 | 0.0975 | 1.4 |
| 108 | 11.75 | 11.3 | 0.472 | 0.1053 | 1.5 |
| 109 | 14.53 | 9.8 | 0.370 | 0.2372 | 0.4 |
| 110 | 14.68 | 9.7 | 0.408 | 0.2266 | 0.5 |
| 111 | 14.77 | 9.6 | 0.541 | 0.2209 | 0.8 |
| 112 | 14.84 | 9.6 | 0.463 | 0.2162 | 0.6 |
| 113 | 14.98 | 9.5 | 0.252 | 0.2283 | 0.2 |
| 114 | 15.06 | 9.5 | 0.256 | 0.2364 | 0.2 |
| 115 | 15.34 | 9.3 | 0.740 | 0.2190 | 1.5 |
| 116 | 15.42 | 9.3 | 0.777 | 0.2245 | 1.6 |
| 117 | 15.60 | 9.2 | 0.455 | 0.2176 | 0.6 |
| 118 | 15.70 | 9.1 | 0.373 | 0.2138 | 0.4 |
| 119 | 15.80 | 9.1 | 0.393 | 0.2002 | 0.5 |
| 120 | 15.89 | 9.0 | 0.424 | 0.1986 | 0.6 |
| 121 | 15.99 | 9.0 | 0.268 | 0.2122 | 0.2 |
| 122 | 16.04 | 8.9 | 0.390 | 0.2022 | 0.4 |
| 123 | 16.11 | 8.9 | 0.434 | 0.2044 | 0.5 |
| 124 | 16.18 | 8.9 | 0.319 | 0.2048 | 0.3 |
| 125 | 16.25 | 8.8 | 0.281 | 0.2207 | 0.2 |
| 126 | 16.31 | 8.8 | 0.294 | 0.2304 | 0.2 |
| 127 | 16.37 | 8.7 | 0.338 | 0.2398 | 0.3 |
| 128 | 16.43 | 8.7 | 0.336 | 0.2515 | 0.2 |
| 129 | 16.51 | 8.7 | 0.278 | 0.2458 | 0.2 |
| 130 | 16.58 | 8.6 | 0.256 | 0.2425 | 0.2 |
| 131 | 16.66 | 8.6 | 0.364 | 0.2427 | 0.3 |
| 132 | 16.73 | 8.5 | 0.292 | 0.2315 | 0.2 |
| 133 | 16.79 | 8.5 | 0.253 | 0.2247 | 0.2 |
| 134 | 16.87 | 8.5 | 0.327 | 0.2170 | 0.3 |
| 135 | 16.97 | 8.4 | 0.294 | 0.2019 | 0.2 |
| 136 | 17.08 | 8.4 | 0.258 | 0.2095 | 0.2 |
| 137 | 17.13 | 8.3 | 0.257 | 0.2087 | 0.2 |
| 138 | 17.24 | 8.3 | 0.336 | 0.2149 | 0.3 |
| 139 | 17.39 | 8.2 | 0.534 | 0.2283 | 0.8 |
| 140 | 17.54 | 8.1 | 0.489 | 0.2161 | 0.6 |
| 141 | 17.68 | 8.0 | 0.340 | 0.2329 | 0.3 |
| 142 | 17.87 | 7.9 | 0.678 | 0.2126 | 1.1 |
| 143 | 18.00 | 7.9 | 0.618 | 0.2163 | 0.9 |
| 144 | 18.12 | 7.8 | 0.723 | 0.1999 | 1.3 |
| 145 | 18.21 | 7.8 | 0.638 | 0.1986 | 1.0 |
| 146 | 18.32 | 7.7 | 0.744 | 0.1843 | 1.5 |
| 147 | 18.40 | 7.6 | 0.677 | 0.1799 | 1.2 |
| 148 | 18.49 | 7.6 | 0.663 | 0.1796 | 1.2 |
| 149 | 18.73 | 7.5 | 0.359 | 0.1733 | 0.4 |
| 150 | 18.82 | 7.4 | 0.437 | 0.1724 | 0.7 |
| 151 | 19.36 | 7.2 | 1.538 | 0.1951 | 6.4 |
| 152 | 19.54 | 7.1 | 0.796 | 0.1981 | 1.5 |
| 153 | 19.66 | 7.0 | 0.524 | 0.1981 | 0.7 |
| 154 | 19.78 | 6.9 | 0.226 | 0.2095 | 0.1 |
| 155 | 19.84 | 6.9 | 0.262 | 0.2137 | 0.3 |
| 156 | 19.90 | 6.9 | 0.180 | 0.2074 | 0.1 |
| 157 | 19.95 | 6.8 | 0.184 | 0.2383 | 0.1 |
| 158 | 19.99 | 6.8 | 0.113 | 0.2545 | 0.0 |
| 159 | 20.02 | 6.8 | 0.180 | 0.2378 | 0.1 |
| 160 | 20.08 | 6.8 | 0.194 | 0.2195 | 0.1 |
| 161 | 20.13 | 6.8 | 0.159 | 0.2275 | 0.1 |
| 162 | 20.17 | 6.7 | 0.136 | 0.2298 | 0.0 |
| 163 | 20.22 | 6.7 | 0.186 | 0.2125 | 0.1 |
| 164 | 20.27 | 6.7 | 0.180 | 0.2226 | 0.1 |
| 165 | 20.32 | 6.7 | 0.201 | 0.2187 | 0.1 |
| 166 | 20.38 | 6.6 | 0.233 | 0.2163 | 0.2 |
| 167 | 20.42 | 6.6 | 0.173 | 0.2247 | 0.1 |
| 168 | 20.47 | 6.6 | 0.280 | 0.2142 | 0.2 |
| 169 | 20.54 | 6.6 | 0.331 | 0.2007 | 0.2 |
| 170 | 20.60 | 6.5 | 0.298 | 0.1969 | 0.2 |
| 171 | 20.67 | 6.5 | 0.269 | 0.1884 | 0.2 |
| 172 | 20.73 | 6.5 | 0.214 | 0.2022 | 0.1 |
| 173 | 20.80 | 6.4 | 0.291 | 0.2123 | 0.2 |
| 174 | 20.87 | 6.4 | 0.191 | 0.2343 | 0.1 |
| 175 | 20.92 | 6.4 | 0.335 | 0.2273 | 0.3 |
| 176 | 21.02 | 6.3 | 0.370 | 0.2390 | 0.5 |
| 177 | 21.61 | 6.0 | 0.056 | 0.8832 | 0.0 |
| 178 | 21.97 | 5.9 | 0.122 | 0.3534 | 0.0 |
| 179 | 22.21 | 5.8 | 0.239 | 0.2752 | 0.1 |
| 180 | 22.30 | 5.7 | 0.452 | 0.2576 | 0.6 |

The heat capacity comes to 2.05 MJ/(m³ K), and the last column to 1.62 W/(m K). The mean mode moves at 0.53 km/s and has a width of 0.11 THz, against a mean spacing between branches of 22.58/180 = 0.13 THz. Weighted by the particle conductivity, the median speed is 1.93 km/s, the median lifetime 11 ps and the median mean free path 16 nm.

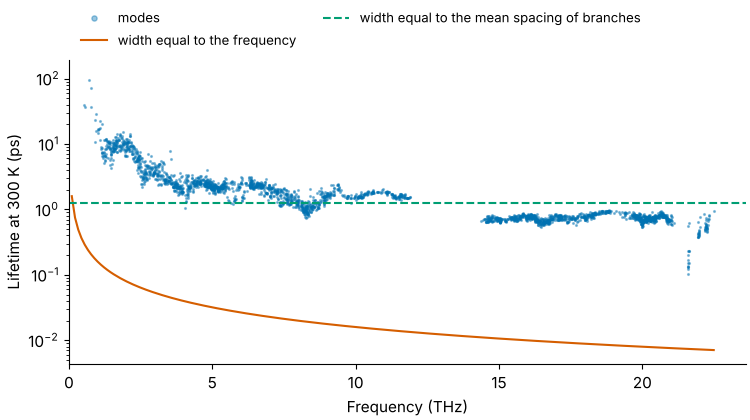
The lifetimes at 300 K of 2,500 modes of F1-1, picked at random from the mesh's distinct wave vectors. Modes below the dashed line overlap their neighbours, as do some above it where branches crowd. Below the solid line a mode would hardly oscillate, and none of those drawn lies there.

#### The conductivity

Conductivities are in W/(m K). x, y and z are the Cartesian axes in which the conventional cell's unit vectors are a = (1.000, 0.000, 0.000), b = (−0.498, 0.867, 0.000), c = (−0.141, −0.219, 0.966).

| T (K) | xx | yy | zz | yz | xz | xy | Mean as particles | Mean between branches | Mean in total | Width ÷ frequency, capped at 100%, mean by heat capacity |
| --- | --- | --- | --- | --- | --- | --- | --- | --- | --- | --- |
| 50 | 12.546 | 12.815 | 10.513 | 0.780 | −0.041 | −0.868 | 11.933 | 0.025 | 11.958 | 0.1% |
| 100 | 5.724 | 5.765 | 3.655 | 0.257 | −0.005 | −0.283 | 4.927 | 0.121 | 5.048 | 0.4% |
| 150 | 4.052 | 4.058 | 2.259 | 0.152 | 0.001 | −0.166 | 3.235 | 0.221 | 3.456 | 0.6% |
| 200 | 3.260 | 3.252 | 1.690 | 0.108 | 0.003 | −0.117 | 2.425 | 0.309 | 2.734 | 0.8% |
| 300 | 2.487 | 2.465 | 1.203 | 0.070 | 0.004 | −0.074 | 1.619 | 0.433 | 2.051 | 1.3% |
| 400 | 2.103 | 2.077 | 0.986 | 0.054 | 0.004 | −0.054 | 1.216 | 0.506 | 1.722 | 1.7% |
| 500 | 1.869 | 1.842 | 0.864 | 0.045 | 0.004 | −0.042 | 0.973 | 0.552 | 1.525 | 2.1% |
| 600 | 1.711 | 1.683 | 0.785 | 0.039 | 0.003 | −0.035 | 0.812 | 0.581 | 1.393 | 2.6% |
| 750 | 1.547 | 1.521 | 0.709 | 0.033 | 0.003 | −0.027 | 0.650 | 0.609 | 1.259 | 3.2% |
| 900 | 1.435 | 1.410 | 0.661 | 0.029 | 0.002 | −0.023 | 0.542 | 0.627 | 1.169 | 3.9% |

At 300 K the principal values are 1.20, 2.40 and 2.55, and the terms between branches give 21% of the mean. From 300 to 600 K the mean goes as T to the power −0.56, where particles with a classical heat capacity would give −1. The value at 50 K hangs on few modes, and is the least sure.

With the heat capacity C, the mean conductivity gives the diffusivity κ/C, which sets how fast a change of temperature spreads, and the effusivity √(κC), which sets how much heat a surface takes up.

| T (K) | κ (W/(m K)) | C (MJ/(m³ K)) | Diffusivity (mm²/s) | Effusivity (W √s/(m² K)) |
| --- | --- | --- | --- | --- |
| 100 | 5.05 | 0.941 | 5.37 | 2180 |
| 300 | 2.05 | 2.05 | 0.999 | 2050 |
| 600 | 1.39 | 2.50 | 0.558 | 1870 |

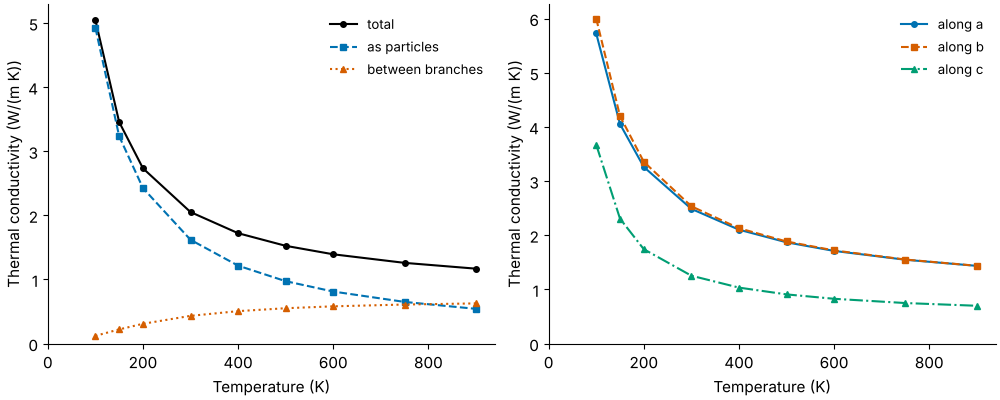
The lattice's thermal conductivity of F1-1, from the first run (on a mesh, with Lorentzian lines), as the mean over directions with its two parts (left), and in total along the conventional cell's axes (right).

#### Which phonons carry it

| Frequency (THz) | Particle conductivity at 300 K (mW/(m K)) |
| --- | --- |
| 0.00 to 1.13 | 691.6 |
| 1.13 to 2.25 | 324.9 |
| 2.25 to 3.38 | 203.5 |
| 3.38 to 4.51 | 59.1 |
| 4.51 to 5.63 | 55.8 |
| 5.63 to 6.76 | 27.4 |
| 6.76 to 7.89 | 45.5 |
| 7.89 to 9.01 | 63.2 |
| 9.01 to 10.14 | 39.8 |
| 10.14 to 11.26 | 65.9 |
| 11.26 to 12.39 | 6.1 |
| 12.39 to 13.52 | 0.0 |
| 13.52 to 14.64 | 0.6 |
| 14.64 to 15.77 | 6.3 |
| 15.77 to 16.90 | 4.5 |
| 16.90 to 18.02 | 4.6 |
| 18.02 to 19.15 | 7.6 |
| 19.15 to 20.28 | 9.5 |
| 20.28 to 21.40 | 2.4 |
| 21.40 to 22.53 | 0.7 |

| Mean free path up to (nm) | Share of the particle conductivity |
| --- | --- |
| 0.24 | 0.2% |
| 0.48 | 1.1% |
| 0.96 | 3.8% |
| 1.9 | 10.5% |
| 3.9 | 25.2% |
| 7.7 | 39.1% |
| 15 | 49.4% |
| 31 | 60.3% |
| 62 | 67.7% |
| 124 | 86.7% |
| 247 | 94.2% |

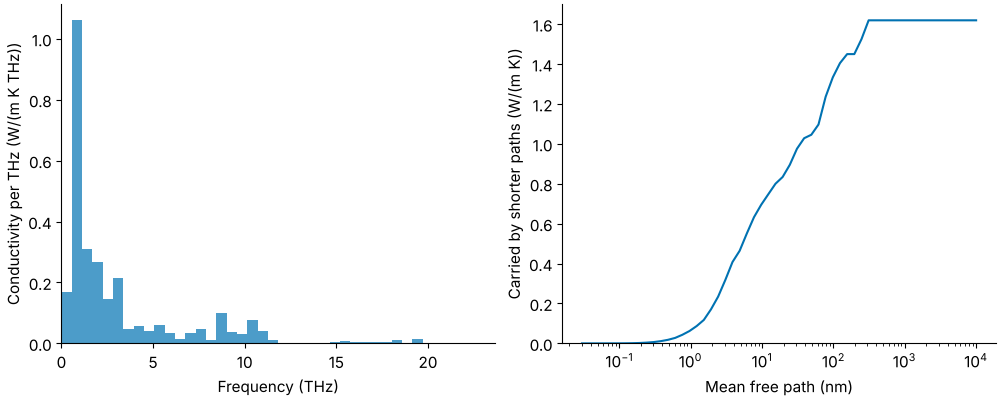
Which phonons of F1-1 carry the particle part of the conductivity at 300 K, by frequency (left) and accumulated over mean free path (right). Half of it comes from under 1.3 THz, and half from paths shorter than 16 nm.

Walls a distance L apart add a rate of about v/L to each mode. This is the mean conductivity with them, taking the terms between branches as unchanged, beside that of an isotopically pure crystal.

| T (K) | Large crystal | L = 10 nm | L = 30 nm | L = 100 nm | L = 1,000 nm | No isotopes |
| --- | --- | --- | --- | --- | --- | --- |
| 100 | 5.05 | 0.984 | 1.66 | 2.57 | 4.25 | 5.10 |
| 300 | 2.05 | 1.11 | 1.38 | 1.66 | 1.98 | 2.06 |
| 600 | 1.39 | 1.02 | 1.15 | 1.27 | 1.37 | 1.39 |

#### Convergence

At 300 K, as means over directions in W/(m K):

| Run | Wave vectors | Range of the constants (Å) | As particles | Between branches | Total |
| --- | --- | --- | --- | --- | --- |
| Main | 75 | 5.59 | 1.619 | 0.433 | 2.051 |
| Coarser mesh | 32 | 5.59 | 1.143 | 0.452 | 1.595 |
| Coarser mesh and shorter range | 32 | 4.58 | 1.101 | 0.456 | 1.557 |

The runs' differences give an error bar on the mean at 300 K. Where the finer mesh gives more, what a mesh misses is taken to go as its spacing.

| Source | Arithmetic | Change (W/(m K)) |
| --- | --- | --- |
| Mesh, carried on to an endless one | (2.051 − 1.595)/(∛(75/32) − 1) | 1.389 |
| Range of the constants | 1.557 − 1.595 | −0.038 |

The root of the sum of their squares is 1.390 W/(m K).

A finite mesh misses the longest sound waves, and relaxation times treat collisions that keep the crystal momentum as if they resisted the flow. Both tend to make the value too low, and leaving out four-phonon scattering and defects makes it too high.

### The polymorph's values

At 300 K the mean is 2.1 ± 1.4 W/(m K). That bar is the mean's alone, and covers the mesh and the range of the third-order constants, but those constants weren't tested against DFT for F1-1. It doesn't cover the harmonic supercell's size, four-phonon scattering, the shift of frequencies with temperature or defects, which may matter more.

At 300 K F1-1 conducts 2.49, 2.53 and 1.25 W/(m K) along its conventional axes a, b and c. Half of its particle part comes from mean free paths under 16 nm, and grains of 30 nm would bring the mean down to 1.38 W/(m K).

In F1-1 a coarser mesh changes the value at 300 K by −22%, so it isn't converged to better than that. With the force constants interpolated between the supercell's own wave vectors, F1-1 has imaginary modes down to 0.10i THz, which are left out of any sum that meets them. At q = (0, 0, −1/6) in the conventional cell's reciprocal axes, interpolation gives 0.10i THz, and a supercell that holds that wave vector gives 0.25 THz. So that mode is an artefact of the interpolation. No separate long-range electric term is added to the phonons, so the splitting of longitudinal from transverse optical modes is missing at Γ and rough near it. The values are for a perfect crystal, and assume that the phase survives at each temperature.

The mesh misses the longest sound waves, which its part of the bar doesn't cover. In other structures that left the conductivity too low as a rule, most of all when cold.



## Powder patterns and thermal motion of polymorph F1-1

DFT here is VASP in r²SCAN+rVV10.

The phonons here are calculated in the learned interatomic potential that was used for the structure search.

A powder pattern is how a laboratory would recognise the phase. The lines' places follow from the cell by Bragg's law, λ = 2d sin θ, and their strengths from the structure factor F = Σ f·exp(−2π² g·U·g)·exp(2πi g·r), summed over the atoms. Here g is the reciprocal vector of length 1/d, r an atom's place, U its tensor of mean square displacements, and f its scattering strength. For X-rays f starts at the atomic number and falls with sin θ/λ, and for neutrons it's a fixed length, which doesn't grow with the atomic number. Both come from standard tables for neutral, natural atoms. The wavelength is set to λ = 1.5406 Å (copper Kα₁) throughout.

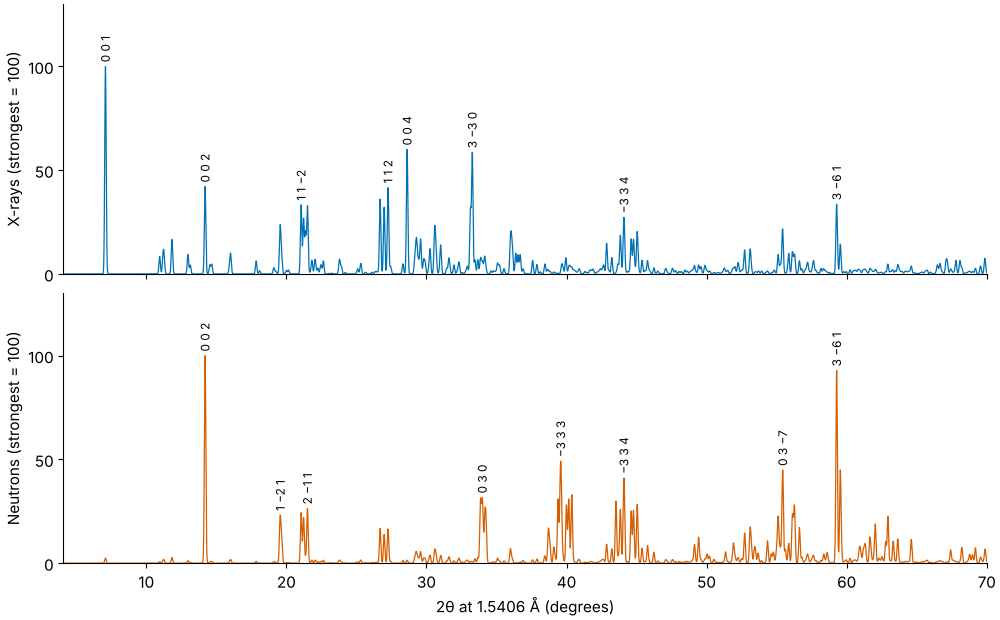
The calculated powder pattern of F1-1, for X-rays (top) and neutrons (bottom). Lines are given a full width of 0.12°, and some strong peaks are labelled, in the conventional cell of F1-1, by the reflection that adds the most at their top.

### Polymorph F1-1

DFT's static cell, in P1, has a = 9.282, b = 9.316 and c = 12.849 Å, with α = 96.9°, β = 98.2° and γ = 119.9°. The thermal strain comes from the learned potential's phonons in twelve strained cells. To first order it is the elastic compliance times Σ E·γ/V, where E is a mode's energy with its zero-point part, γ its Grüneisen tensor and V the volume. At 300 K that gives 0.31%, 0.32% and 0.54% along a, b and c. The cell then has a = 9.310, b = 9.345 and c = 12.919 Å, with α = 96.9°, β = 98.2° and γ = 119.9°, which is 1.2% larger in volume. The fractional coordinates are left as DFT's.

#### Thermal motion

An atom of mass m has U = Σ E·e·e*/(m·ω²), averaged over the mesh's wave vectors and summed over the branches, where E is a mode's energy with its zero-point part and e the atom's part of its eigenvector. These come from the learned potential's harmonic phonons, on a mesh of 8×8×4. A finite mesh misses a little of the longest waves' motion. At 300 K the distinct sites have the following, in Å², with B = 8π²U for the mean.

| Element and Wyckoff letter | x | y | z | Least U | Middle | Greatest | Mean U | B |
| --- | --- | --- | --- | --- | --- | --- | --- | --- |
| O a | 0.9697 | 0.1124 | 0.1688 | 0.0056 | 0.0061 | 0.0136 | 0.0084 | 0.66 |
| O a | 0.0247 | 0.8411 | 0.1695 | 0.0057 | 0.0059 | 0.0110 | 0.0075 | 0.59 |
| O a | 0.6953 | 0.7847 | 0.1700 | 0.0057 | 0.0060 | 0.0107 | 0.0075 | 0.59 |
| O a | 0.0040 | 0.8753 | 0.6521 | 0.0058 | 0.0059 | 0.0123 | 0.0080 | 0.63 |
| O a | 0.2700 | 0.8150 | 0.6518 | 0.0058 | 0.0060 | 0.0123 | 0.0080 | 0.64 |
| O a | 0.9412 | 0.5470 | 0.6516 | 0.0056 | 0.0059 | 0.0124 | 0.0080 | 0.63 |
| O a | 0.1678 | 0.0441 | 0.3539 | 0.0058 | 0.0060 | 0.0124 | 0.0080 | 0.64 |
| O a | 0.8968 | 0.1129 | 0.3528 | 0.0056 | 0.0059 | 0.0123 | 0.0079 | 0.63 |
| O a | 0.8290 | 0.7757 | 0.3537 | 0.0058 | 0.0060 | 0.0121 | 0.0080 | 0.63 |
| O a | 0.2685 | 0.7319 | 0.8337 | 0.0059 | 0.0062 | 0.0132 | 0.0084 | 0.67 |
| O a | 0.2147 | 0.0165 | 0.8350 | 0.0058 | 0.0061 | 0.0107 | 0.0075 | 0.59 |
| O a | 0.9293 | 0.6799 | 0.8341 | 0.0058 | 0.0062 | 0.0120 | 0.0080 | 0.63 |
| O a | 0.6437 | 0.4512 | 0.1675 | 0.0057 | 0.0061 | 0.0122 | 0.0080 | 0.63 |
| O a | 0.6839 | 0.1611 | 0.1674 | 0.0057 | 0.0061 | 0.0125 | 0.0081 | 0.64 |
| O a | 0.3572 | 0.1186 | 0.1673 | 0.0058 | 0.0061 | 0.0132 | 0.0084 | 0.66 |
| O a | 0.6773 | 0.2135 | 0.6551 | 0.0055 | 0.0057 | 0.0121 | 0.0078 | 0.61 |
| O a | 0.9359 | 0.1458 | 0.6517 | 0.0057 | 0.0059 | 0.0125 | 0.0080 | 0.63 |
| O a | 0.6055 | 0.8780 | 0.6508 | 0.0058 | 0.0060 | 0.0121 | 0.0080 | 0.63 |
| O a | 0.8326 | 0.3784 | 0.3461 | 0.0057 | 0.0059 | 0.0122 | 0.0079 | 0.63 |
| O a | 0.5589 | 0.4414 | 0.3485 | 0.0058 | 0.0059 | 0.0128 | 0.0082 | 0.64 |
| O a | 0.4970 | 0.1073 | 0.3499 | 0.0058 | 0.0060 | 0.0125 | 0.0081 | 0.64 |
| O a | 0.9351 | 0.0645 | 0.8341 | 0.0056 | 0.0061 | 0.0126 | 0.0081 | 0.64 |
| O a | 0.8847 | 0.3489 | 0.8357 | 0.0052 | 0.0061 | 0.0116 | 0.0076 | 0.60 |
| O a | 0.5968 | 0.0133 | 0.8322 | 0.0057 | 0.0061 | 0.0127 | 0.0082 | 0.65 |
| O a | 0.3052 | 0.7837 | 0.1660 | 0.0059 | 0.0061 | 0.0133 | 0.0084 | 0.67 |
| O a | 0.3569 | 0.5036 | 0.1599 | 0.0052 | 0.0062 | 0.0114 | 0.0076 | 0.60 |
| O a | 0.0191 | 0.4486 | 0.1609 | 0.0053 | 0.0063 | 0.0113 | 0.0076 | 0.60 |
| O a | 0.3341 | 0.5425 | 0.6497 | 0.0058 | 0.0059 | 0.0124 | 0.0080 | 0.63 |
| O a | 0.6004 | 0.4753 | 0.6481 | 0.0057 | 0.0058 | 0.0121 | 0.0079 | 0.62 |
| O a | 0.2717 | 0.2163 | 0.6555 | 0.0055 | 0.0057 | 0.0120 | 0.0078 | 0.61 |
| O a | 0.4923 | 0.7011 | 0.3436 | 0.0055 | 0.0057 | 0.0122 | 0.0078 | 0.62 |
| O a | 0.2280 | 0.7758 | 0.3478 | 0.0057 | 0.0059 | 0.0126 | 0.0081 | 0.64 |
| O a | 0.1576 | 0.4392 | 0.3405 | 0.0056 | 0.0058 | 0.0123 | 0.0079 | 0.62 |
| O a | 0.5990 | 0.3960 | 0.8303 | 0.0056 | 0.0059 | 0.0097 | 0.0071 | 0.56 |
| O a | 0.5514 | 0.6820 | 0.8322 | 0.0057 | 0.0062 | 0.0119 | 0.0079 | 0.63 |
| O a | 0.2652 | 0.3496 | 0.8354 | 0.0052 | 0.0061 | 0.0123 | 0.0078 | 0.62 |
| K a | 0.3667 | 0.0458 | 0.5402 | 0.0101 | 0.0122 | 0.0132 | 0.0119 | 0.94 |
| K a | 0.0853 | 0.0328 | 0.0119 | 0.0078 | 0.0154 | 0.0281 | 0.0171 | 1.35 |
| K a | 0.0082 | 0.6823 | 0.4649 | 0.0096 | 0.0122 | 0.0125 | 0.0114 | 0.90 |
| K a | 0.6657 | 0.0064 | 0.4629 | 0.0100 | 0.0124 | 0.0130 | 0.0118 | 0.93 |
| K a | 0.0240 | 0.3694 | 0.5363 | 0.0096 | 0.0119 | 0.0132 | 0.0116 | 0.92 |
| K a | 0.3333 | 0.3517 | 0.4615 | 0.0097 | 0.0123 | 0.0128 | 0.0116 | 0.92 |
| K a | 0.7678 | 0.6356 | 0.0073 | 0.0077 | 0.0168 | 0.0396 | 0.0213 | 1.69 |
| K a | 0.6975 | 0.7042 | 0.5374 | 0.0097 | 0.0118 | 0.0127 | 0.0114 | 0.90 |
| Sb a | 0.7728 | 0.4472 | 0.7404 | 0.0043 | 0.0043 | 0.0056 | 0.0047 | 0.37 |
| Sb a | 0.9329 | 0.9473 | 0.2646 | 0.0042 | 0.0044 | 0.0058 | 0.0048 | 0.38 |
| Sb a | 0.1070 | 0.7779 | 0.7485 | 0.0042 | 0.0045 | 0.0058 | 0.0049 | 0.38 |
| Sb a | 0.5997 | 0.6081 | 0.2552 | 0.0042 | 0.0046 | 0.0055 | 0.0048 | 0.38 |
| Sb a | 0.4361 | 0.7758 | 0.7414 | 0.0042 | 0.0045 | 0.0063 | 0.0050 | 0.39 |
| Sb a | 0.5945 | 0.2763 | 0.2580 | 0.0042 | 0.0044 | 0.0063 | 0.0050 | 0.39 |
| Sb a | 0.7720 | 0.1068 | 0.7470 | 0.0042 | 0.0046 | 0.0056 | 0.0048 | 0.38 |
| Sb a | 0.2626 | 0.9452 | 0.2554 | 0.0042 | 0.0044 | 0.0061 | 0.0049 | 0.39 |
| Sb a | 0.1004 | 0.1060 | 0.7412 | 0.0042 | 0.0045 | 0.0058 | 0.0048 | 0.38 |
| Sb a | 0.2601 | 0.6126 | 0.2548 | 0.0043 | 0.0044 | 0.0056 | 0.0048 | 0.38 |
| Sb a | 0.4408 | 0.4493 | 0.7443 | 0.0042 | 0.0045 | 0.0053 | 0.0047 | 0.37 |
| Sb a | 0.9218 | 0.2692 | 0.2519 | 0.0043 | 0.0045 | 0.0056 | 0.0048 | 0.38 |
| Au a | 0.9568 | 0.4004 | 0.9980 | 0.0048 | 0.0090 | 0.0100 | 0.0079 | 0.63 |
| Au a | 0.3057 | 0.4320 | 0.9962 | 0.0049 | 0.0081 | 0.0107 | 0.0079 | 0.62 |
| Tl a | 0.5026 | 0.8441 | 0.0348 | 0.0098 | 0.0136 | 0.0194 | 0.0142 | 1.12 |
| Tl a | 0.5243 | 0.1913 | 0.9614 | 0.0105 | 0.0129 | 0.0161 | 0.0132 | 1.04 |

| T (K) | Mean U of O | Mean U of K | Mean U of Sb | Mean U of Au | Mean U of Tl |
| --- | --- | --- | --- | --- | --- |
| 0 | 0.0030 | 0.0033 | 0.0009 | 0.0011 | 0.0016 |
| 100 | 0.0040 | 0.0053 | 0.0019 | 0.0028 | 0.0047 |
| 200 | 0.0058 | 0.0093 | 0.0033 | 0.0053 | 0.0092 |
| 300 | 0.0079 | 0.0135 | 0.0048 | 0.0079 | 0.0137 |
| 400 | 0.0101 | 0.0178 | 0.0064 | 0.0105 | 0.0183 |
| 600 | 0.0147 | 0.0265 | 0.0095 | 0.0157 | 0.0273 |
| 900 | 0.0218 | 0.0396 | 0.0142 | 0.0235 | 0.0410 |

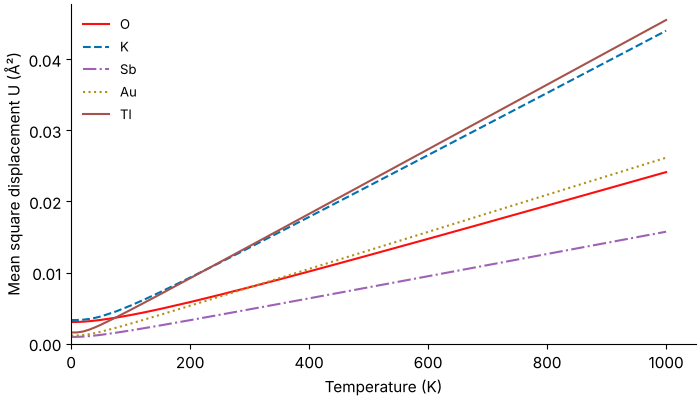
The harmonic mean square displacement along one direction in F1-1, averaged over directions and over each element's atoms. What remains at 0 K is zero-point motion.

#### The strongest X-ray line, worked through

For 0 0 1, d = 12.4658 Å, so 2θ = 7.09° and sin θ/λ = 0.0401 per Å. Each element's sum is over its atoms in the calculated cell of 60, and holds their phases and thermal factors.

| Element | f (electrons) | Sum, real part | Imaginary part |
| --- | --- | --- | --- |
| O | 7.87 | −1.397 | −0.016 |
| K | 18.46 | −3.834 | 0.101 |
| Sb | 50.29 | −0.484 | −0.001 |
| Au | 78.29 | 1.998 | −0.036 |
| Tl | 80.20 | 1.944 | −0.023 |

Adding f times each sum gives |F| = 206.3 electrons. The line's strength is |F|² times the number of equivalent reflections, 2, times the Lorentz and polarisation factor (1 + cos²2θ)/(sin²θ·cos θ) = 520.8. Neutrons have the same form without the factor 1 + cos²2θ.

#### Lines

From 2θ = 3.1° to 70°, 304 distinct reflections reach 1% of the strongest for X-rays or for neutrons. These are the 150 strongest. Reflections that overlap are listed apart.

| h k l | d (Å) | 2θ (°) | Equivalents | X-ray F (electrons) | X-ray strength (strongest = 100) | Neutron F (fm) | Neutron strength (strongest = 100) |
| --- | --- | --- | --- | --- | --- | --- | --- |
| 0 0 1 | 12.4658 | 7.09 | 2 | 206.3 | 100.0 | 7.4 | 2.5 |
| 1 −1 0 | 8.0717 | 10.95 | 2 | 92.8 | 8.4 | 6.2 | 0.7 |
| 0 1 0 | 7.9008 | 11.19 | 2 | 89.5 | 7.5 | 7.5 | 1.0 |
| 1 0 0 | 7.8480 | 11.27 | 2 | 93.7 | 8.1 | 8.7 | 1.3 |
| 1 0 −1 | 7.4814 | 11.82 | 2 | 92.1 | 7.1 | 9.0 | 1.3 |
| 0 1 −1 | 7.4676 | 11.84 | 2 | 109.0 | 9.9 | 9.6 | 1.5 |
| −1 1 1 | 6.8197 | 12.97 | 2 | 116.3 | 9.4 | 9.4 | 1.2 |
| 1 −1 1 | 6.7319 | 13.14 | 2 | 79.5 | 4.3 | 5.3 | 0.4 |
| 0 0 2 | 6.2329 | 14.20 | 2 | 270.0 | 42.1 | 94.6 | 100.0 |
| 0 1 1 | 6.0884 | 14.54 | 2 | 88.3 | 4.3 | 7.7 | 0.6 |
| 1 0 1 | 6.0328 | 14.67 | 2 | 93.0 | 4.7 | 9.1 | 0.9 |
| 0 1 −2 | 5.5287 | 16.02 | 2 | 143.6 | 9.3 | 13.9 | 1.7 |
| −1 1 2 | 4.9676 | 17.84 | 2 | 131.4 | 6.3 | 10.9 | 0.8 |
| −2 1 1 | 4.5409 | 19.53 | 2 | 180.6 | 9.8 | 40.6 | 9.8 |
| 1 −2 1 | 4.5316 | 19.57 | 2 | 223.3 | 14.9 | 48.2 | 13.8 |
| 1 1 0 | 4.5101 | 19.67 | 2 | 157.5 | 7.4 | 43.2 | 11.0 |
| 1 1 −2 | 4.2164 | 21.05 | 2 | 359.4 | 33.2 | 68.5 | 24.3 |
| −1 2 1 | 4.1821 | 21.23 | 2 | 322.5 | 26.3 | 65.7 | 21.9 |
| 0 0 3 | 4.1553 | 21.37 | 2 | 280.3 | 19.6 | 22.8 | 2.6 |
| 2 −1 1 | 4.1284 | 21.51 | 2 | 363.1 | 32.5 | 72.8 | 26.3 |
| 0 1 −3 | 4.0700 | 21.82 | 2 | 165.8 | 6.6 | 17.1 | 1.4 |
| 2 0 −1 | 4.0236 | 22.07 | 2 | 142.0 | 4.7 | 14.7 | 1.0 |
| 2 0 0 | 3.9240 | 22.64 | 2 | 150.0 | 5.0 | 16.4 | 1.2 |
| 0 2 −2 | 3.7338 | 23.81 | 2 | 146.8 | 4.3 | 14.2 | 0.8 |
| −2 1 3 | 3.3370 | 26.69 | 2 | 480.0 | 36.1 | 71.5 | 16.7 |
| 1 −2 3 | 3.3023 | 26.98 | 2 | 457.9 | 32.1 | 65.7 | 13.8 |
| 1 1 2 | 3.2693 | 27.26 | 2 | 521.8 | 40.8 | 72.1 | 16.3 |
| 0 1 −4 | 3.1483 | 28.33 | 2 | 187.6 | 4.9 | 21.0 | 1.3 |
| 0 0 4 | 3.1165 | 28.62 | 2 | 666.4 | 59.9 | 22.3 | 1.4 |
| 1 2 −1 | 3.0612 | 29.15 | 2 | 178.8 | 4.2 | 23.1 | 1.5 |
| 1 −3 1 | 3.0519 | 29.24 | 2 | 238.1 | 7.3 | 31.9 | 2.8 |
| 2 −3 0 | 3.0474 | 29.28 | 2 | 189.6 | 4.6 | 21.6 | 1.3 |
| −3 1 1 | 3.0434 | 29.32 | 2 | 245.0 | 7.7 | 30.1 | 2.5 |
| 3 −2 0 | 3.0322 | 29.43 | 2 | 220.2 | 6.2 | 28.3 | 2.2 |
| 1 −3 0 | 3.0193 | 29.56 | 2 | 261.9 | 8.6 | 33.1 | 3.0 |
| −3 2 1 | 3.0175 | 29.58 | 2 | 176.4 | 3.9 | 22.7 | 1.4 |
| 3 −1 0 | 2.9958 | 29.80 | 2 | 230.3 | 6.6 | 28.4 | 2.1 |
| 1 2 −2 | 2.9858 | 29.90 | 2 | 178.6 | 3.9 | 23.4 | 1.4 |
| 1 1 −4 | 2.9512 | 30.26 | 2 | 265.0 | 8.4 | 29.1 | 2.2 |
| −1 2 3 | 2.9218 | 30.57 | 2 | 308.8 | 11.2 | 32.2 | 2.6 |
| −3 1 2 | 2.9188 | 30.60 | 2 | 264.5 | 8.2 | 32.5 | 2.7 |
| 1 −3 2 | 2.9122 | 30.67 | 2 | 234.8 | 6.4 | 32.8 | 2.7 |
| 2 −1 3 | 2.8828 | 31.00 | 2 | 269.8 | 8.3 | 26.0 | 1.7 |
| 3 −2 1 | 2.8800 | 31.03 | 2 | 234.9 | 6.3 | 30.2 | 2.2 |
| −1 3 1 | 2.8297 | 31.59 | 2 | 250.2 | 6.8 | 34.1 | 2.8 |
| 3 −1 1 | 2.7978 | 31.96 | 2 | 200.7 | 4.3 | 22.0 | 1.1 |
| 0 3 −1 | 2.7013 | 33.14 | 2 | 544.7 | 29.2 | 19.0 | 0.8 |
| 3 −3 0 | 2.6906 | 33.27 | 2 | 557.7 | 30.4 | 13.7 | 0.4 |
| 3 0 −1 | 2.6905 | 33.27 | 2 | 527.3 | 27.1 | 9.7 | 0.2 |
| −3 1 3 | 2.6759 | 33.46 | 2 | 263.2 | 6.7 | 31.9 | 2.2 |
| 1 −3 3 | 2.6601 | 33.67 | 2 | 216.0 | 4.4 | 28.5 | 1.7 |
| 0 3 −2 | 2.6464 | 33.84 | 2 | 209.7 | 4.1 | 90.3 | 17.0 |
| 3 0 −2 | 2.6441 | 33.87 | 2 | 199.0 | 3.7 | 78.8 | 13.0 |
| −3 3 1 | 2.6377 | 33.96 | 2 | 172.6 | 2.8 | 83.3 | 14.4 |
| 0 3 0 | 2.6336 | 34.01 | 2 | 209.4 | 4.1 | 98.9 | 20.3 |
| 3 −2 2 | 2.6239 | 34.14 | 2 | 246.3 | 5.6 | 34.7 | 2.5 |
| 3 −3 1 | 2.6223 | 34.16 | 2 | 169.9 | 2.7 | 93.6 | 18.0 |
| 3 0 0 | 2.6160 | 34.25 | 2 | 165.6 | 2.5 | 95.4 | 18.6 |
| −1 3 2 | 2.5569 | 35.07 | 2 | 232.8 | 4.7 | 33.3 | 2.2 |
| 3 0 −3 | 2.4938 | 35.98 | 2 | 366.1 | 11.0 | 28.6 | 1.5 |
| 0 0 5 | 2.4932 | 35.99 | 2 | 127.2 | 1.3 | 52.0 | 5.0 |
| 0 3 −3 | 2.4892 | 36.05 | 2 | 361.9 | 10.7 | 12.3 | 0.3 |
| −3 3 2 | 2.4831 | 36.14 | 2 | 318.2 | 8.3 | 19.5 | 0.7 |
| 0 3 1 | 2.4680 | 36.37 | 2 | 351.3 | 9.9 | 9.0 | 0.1 |
| 3 −3 2 | 2.4576 | 36.53 | 2 | 337.2 | 9.1 | 6.9 | 0.1 |
| 3 0 1 | 2.4472 | 36.69 | 2 | 329.9 | 8.6 | 9.7 | 0.2 |
| −3 1 4 | 2.3917 | 37.58 | 2 | 261.2 | 5.1 | 28.7 | 1.4 |
| 3 −2 3 | 2.3390 | 38.46 | 2 | 251.1 | 4.5 | 30.2 | 1.5 |
| 2 2 −2 | 2.3244 | 38.71 | 2 | 102.8 | 0.7 | 94.2 | 14.5 |
| 2 −4 0 | 2.3187 | 38.81 | 2 | 94.2 | 0.6 | 68.2 | 7.6 |
| 4 −2 0 | 2.3027 | 39.09 | 2 | 115.9 | 0.9 | 66.9 | 7.2 |
| 3 0 −4 | 2.2856 | 39.39 | 2 | 63.3 | 0.3 | 139.1 | 30.6 |
| 0 3 −4 | 2.2770 | 39.55 | 2 | 37.2 | 0.1 | 137.2 | 29.6 |
| −3 3 3 | 2.2732 | 39.61 | 2 | 93.0 | 0.6 | 139.5 | 30.5 |
| 2 2 0 | 2.2550 | 39.95 | 2 | 344.9 | 7.8 | 11.4 | 0.2 |
| 0 3 2 | 2.2527 | 39.99 | 2 | 21.5 | 0.0 | 133.9 | 27.6 |
| 3 −3 3 | 2.2440 | 40.15 | 2 | 49.1 | 0.2 | 140.6 | 30.3 |
| 3 0 2 | 2.2322 | 40.37 | 2 | 58.8 | 0.2 | 142.6 | 30.8 |
| 2 2 −4 | 2.1082 | 42.86 | 2 | 503.3 | 14.1 | 73.5 | 7.4 |
| −2 4 2 | 2.0910 | 43.23 | 2 | 377.3 | 7.8 | 60.7 | 5.0 |
| 0 0 6 | 2.0776 | 43.52 | 2 | 96.6 | 0.5 | 149.7 | 29.7 |
| 3 −2 4 | 2.0708 | 43.68 | 2 | 266.3 | 3.8 | 34.8 | 1.6 |
| 4 −2 2 | 2.0642 | 43.82 | 2 | 372.2 | 7.4 | 67.3 | 5.9 |
| 3 0 −5 | 2.0632 | 43.85 | 2 | 468.7 | 11.7 | 124.7 | 20.4 |
| 0 3 −5 | 2.0532 | 44.07 | 2 | 513.6 | 13.8 | 129.1 | 21.6 |
| −3 3 4 | 2.0511 | 44.12 | 2 | 550.5 | 15.9 | 135.8 | 23.9 |
| 0 3 3 | 2.0295 | 44.61 | 2 | 567.3 | 16.4 | 139.7 | 24.8 |
| 3 −3 4 | 2.0224 | 44.78 | 2 | 553.8 | 15.5 | 140.6 | 25.0 |
| 3 0 3 | 2.0109 | 45.05 | 2 | 585.5 | 17.1 | 146.4 | 26.8 |
| −4 2 4 | 1.9966 | 45.39 | 2 | 327.0 | 5.2 | 72.4 | 6.5 |
| 2 −4 4 | 1.9801 | 45.79 | 2 | 328.5 | 5.2 | 80.6 | 7.9 |
| 2 2 2 | 1.9623 | 46.23 | 2 | 126.9 | 0.8 | 57.0 | 3.9 |
| 3 0 −6 | 1.8528 | 49.13 | 2 | 297.8 | 3.6 | 90.2 | 8.8 |
| 0 3 −6 | 1.8429 | 49.41 | 2 | 234.6 | 2.2 | 77.5 | 6.4 |
| −3 3 5 | 1.8418 | 49.44 | 2 | 211.7 | 1.8 | 77.1 | 6.3 |
| 0 3 4 | 1.8215 | 50.04 | 2 | 173.1 | 1.2 | 63.0 | 4.1 |
| 2 2 −6 | 1.7778 | 51.35 | 2 | 41.7 | 0.1 | 70.5 | 5.0 |
| −2 4 4 | 1.7599 | 51.92 | 2 | 158.5 | 0.9 | 92.9 | 8.5 |
| −2 1 7 | 1.7491 | 52.26 | 2 | 340.7 | 4.1 | 42.6 | 1.8 |
| 1 −2 7 | 1.7352 | 52.71 | 2 | 346.1 | 4.2 | 41.3 | 1.6 |
| 4 −2 4 | 1.7348 | 52.72 | 2 | 168.2 | 1.0 | 91.2 | 8.0 |
| 1 −5 3 | 1.7234 | 53.10 | 2 | 91.1 | 0.3 | 70.4 | 4.7 |
| −5 1 3 | 1.7231 | 53.11 | 2 | 153.2 | 0.8 | 75.6 | 5.4 |
| 1 1 6 | 1.7231 | 53.11 | 2 | 437.2 | 6.6 | 54.4 | 2.8 |
| −5 4 2 | 1.7202 | 53.21 | 2 | 173.5 | 1.0 | 78.4 | 5.8 |
| 1 4 0 | 1.7145 | 53.39 | 2 | 49.5 | 0.1 | 72.0 | 4.9 |
| 4 −5 2 | 1.7123 | 53.47 | 2 | 157.5 | 0.8 | 77.8 | 5.7 |
| 4 1 0 | 1.7064 | 53.67 | 2 | 79.6 | 0.2 | 67.5 | 4.2 |
| 4 1 −4 | 1.6869 | 54.34 | 2 | 173.8 | 1.0 | 80.5 | 5.9 |
| 1 4 −4 | 1.6866 | 54.35 | 2 | 105.1 | 0.4 | 72.6 | 4.8 |
| −4 5 2 | 1.6792 | 54.61 | 2 | 59.0 | 0.1 | 68.1 | 4.2 |
| −1 5 1 | 1.6750 | 54.76 | 2 | 17.1 | 0.0 | 72.7 | 4.8 |
| −4 2 6 | 1.6685 | 54.99 | 2 | 87.0 | 0.2 | 79.8 | 5.7 |
| 3 0 −7 | 1.6654 | 55.10 | 2 | 540.8 | 9.2 | 154.4 | 21.3 |
| 5 −4 2 | 1.6628 | 55.20 | 2 | 67.9 | 0.1 | 68.4 | 4.2 |
| −5 1 4 | 1.6613 | 55.25 | 2 | 349.7 | 3.8 | 65.9 | 3.9 |
| −5 4 3 | 1.6571 | 55.40 | 2 | 416.3 | 5.4 | 76.1 | 5.1 |
| 0 3 −7 | 1.6563 | 55.43 | 2 | 512.4 | 8.2 | 151.7 | 20.4 |
| −3 3 6 | 1.6559 | 55.45 | 2 | 468.3 | 6.8 | 143.0 | 18.1 |
| 2 −4 6 | 1.6512 | 55.62 | 2 | 95.6 | 0.3 | 87.0 | 6.7 |
| 1 4 1 | 1.6451 | 55.84 | 2 | 339.1 | 3.5 | 66.1 | 3.8 |
| 4 −5 3 | 1.6443 | 55.87 | 2 | 459.9 | 6.5 | 82.1 | 5.9 |
| 0 3 5 | 1.6376 | 56.12 | 2 | 477.3 | 6.9 | 149.5 | 19.4 |
| 2 2 4 | 1.6347 | 56.23 | 2 | 247.0 | 1.8 | 111.1 | 10.7 |
| 3 −3 6 | 1.6332 | 56.28 | 2 | 492.6 | 7.3 | 150.4 | 19.6 |
| 3 0 5 | 1.6242 | 56.62 | 2 | 439.3 | 5.7 | 140.1 | 16.8 |
| 0 0 8 | 1.5582 | 59.25 | 2 | 430.5 | 5.0 | 44.2 | 1.6 |
| 3 −6 1 | 1.5575 | 59.28 | 2 | 732.2 | 14.4 | 235.4 | 44.2 |
| 3 3 −2 | 1.5575 | 59.28 | 2 | 704.8 | 13.3 | 230.8 | 42.5 |
| −6 3 1 | 1.5513 | 59.54 | 2 | 731.4 | 14.2 | 235.2 | 43.8 |
| 3 3 −4 | 1.5188 | 60.95 | 2 | 230.9 | 1.3 | 84.9 | 5.5 |
| −6 3 3 | 1.5136 | 61.18 | 2 | 196.5 | 1.0 | 84.8 | 5.5 |
| 3 −6 3 | 1.5105 | 61.32 | 2 | 202.5 | 1.0 | 75.9 | 4.4 |
| 3 0 −8 | 1.5030 | 61.66 | 2 | 124.6 | 0.4 | 99.5 | 7.4 |
| 0 3 −8 | 1.4949 | 62.03 | 2 | 150.3 | 0.5 | 109.2 | 8.9 |
| −3 3 7 | 1.4948 | 62.04 | 2 | 187.7 | 0.9 | 112.2 | 9.4 |
| 0 3 6 | 1.4789 | 62.78 | 2 | 162.5 | 0.6 | 116.1 | 9.9 |
| 2 2 −8 | 1.4756 | 62.94 | 2 | 423.1 | 4.2 | 133.3 | 12.9 |
| 3 −3 7 | 1.4754 | 62.95 | 2 | 142.4 | 0.5 | 114.5 | 9.6 |
| 3 0 6 | 1.4676 | 63.32 | 2 | 154.4 | 0.6 | 118.2 | 10.1 |
| −2 4 6 | 1.4609 | 63.64 | 2 | 371.1 | 3.1 | 122.7 | 10.8 |
| 4 −2 6 | 1.4414 | 64.61 | 2 | 376.9 | 3.1 | 126.1 | 11.2 |
| 3 3 −6 | 1.4055 | 66.47 | 2 | 433.7 | 3.9 | 24.9 | 0.4 |
| −6 3 5 | 1.4018 | 66.67 | 2 | 467.2 | 4.5 | 32.8 | 0.7 |
| −3 6 3 | 1.3940 | 67.09 | 2 | 519.9 | 5.5 | 24.4 | 0.4 |
| 3 −6 5 | 1.3924 | 67.18 | 2 | 480.8 | 4.7 | 18.8 | 0.2 |
| −4 2 8 | 1.3880 | 67.42 | 2 | 321.3 | 2.1 | 97.8 | 6.3 |
| 3 3 2 | 1.3812 | 67.79 | 2 | 537.8 | 5.8 | 19.1 | 0.2 |
| 6 −3 3 | 1.3761 | 68.08 | 2 | 541.9 | 5.8 | 16.0 | 0.2 |
| 2 −4 8 | 1.3736 | 68.22 | 2 | 329.6 | 2.1 | 101.3 | 6.7 |

### Limits

Texture, absorption, anomalous scattering and diffuse scattering are left out. With the force constants interpolated between the supercell's own wave vectors, F1-1 has imaginary modes down to 0.10i THz, which are left out of any sum that meets them. At q = (0, 0, −1/6) in the conventional cell's reciprocal axes, interpolation gives 0.10i THz, and a supercell that holds that wave vector gives 0.25 THz. So that mode is an artefact of the interpolation. No separate long-range electric term is added to the phonons, so the splitting of longitudinal from transverse optical modes is missing at Γ and rough near it.

## Local structure and the atoms' vibrations of polymorph F1-1

The phonons here are calculated in the learned interatomic potential that was used for the structure search.

Total scattering and X-ray absorption fine structure see distances between atoms, blurred by vibration. Neighbours tend to move together, so the blur is less than their separate motions would give. For two atoms joined by the unit vector d, the mean square relative displacement is σ² = d·U₁·d + d·U₂·d − 2⟨(d·u₁)(d·u₂)⟩, where U is an atom's own mean square displacement and the last term is summed over all the phonons with their phases.

### Polymorph F1-1

The phonons are the learned potential's, from a supercell of 2760 atoms and a mesh of 8×8×4 wave vectors. Distances are those of its static structure, with no thermal expansion.

#### Near contacts

Each row is a set of contacts that symmetry makes equal, in the first shell of its two elements. Two elements are listed if their shortest distance is within 1.25 times the larger of their nearest-neighbour distances. A shell ends at the widest gap in their distances that begins within 1.35 times the shortest. σ² is in Å². The last column is the share of the two atoms' separate motion at 300 K that their moving together removes.

| Pair | Length (Å) | In the primitive cell | σ² at 20 K | σ² at 100 K | σ² at 200 K | σ² at 300 K | σ² at 450 K | σ² at 600 K | Correlation |
| --- | --- | --- | --- | --- | --- | --- | --- | --- | --- |
| K–O | 2.548 | 1 | 0.0044 | 0.0050 | 0.0068 | 0.0090 | 0.0126 | 0.0164 | 49% |
| K–O | 2.551 | 1 | 0.0045 | 0.0051 | 0.0070 | 0.0093 | 0.0131 | 0.0170 | 49% |
| K–O | 2.553 | 1 | 0.0045 | 0.0051 | 0.0069 | 0.0092 | 0.0129 | 0.0168 | 50% |
| K–O | 2.554 | 1 | 0.0045 | 0.0051 | 0.0069 | 0.0091 | 0.0128 | 0.0167 | 49% |
| K–O | 2.561 | 1 | 0.0046 | 0.0052 | 0.0073 | 0.0097 | 0.0137 | 0.0179 | 48% |
| K–O | 2.561 | 1 | 0.0045 | 0.0051 | 0.0071 | 0.0094 | 0.0132 | 0.0172 | 48% |
| K–O | 2.563 | 1 | 0.0046 | 0.0052 | 0.0073 | 0.0097 | 0.0137 | 0.0178 | 48% |
| K–O | 2.564 | 1 | 0.0046 | 0.0052 | 0.0072 | 0.0096 | 0.0135 | 0.0175 | 47% |
| K–O | 2.571 | 1 | 0.0046 | 0.0052 | 0.0072 | 0.0096 | 0.0135 | 0.0175 | 48% |
| K–O | 2.571 | 1 | 0.0046 | 0.0053 | 0.0073 | 0.0098 | 0.0138 | 0.0179 | 47% |
| K–O | 2.571 | 1 | 0.0046 | 0.0053 | 0.0073 | 0.0098 | 0.0138 | 0.0180 | 47% |
| K–O | 2.574 | 1 | 0.0046 | 0.0053 | 0.0074 | 0.0099 | 0.0140 | 0.0182 | 45% |
| K–O | 2.575 | 1 | 0.0047 | 0.0054 | 0.0075 | 0.0100 | 0.0141 | 0.0184 | 48% |
| K–O | 2.575 | 1 | 0.0046 | 0.0053 | 0.0073 | 0.0098 | 0.0139 | 0.0180 | 45% |
| K–O | 2.576 | 1 | 0.0047 | 0.0054 | 0.0075 | 0.0101 | 0.0142 | 0.0186 | 47% |
| K–O | 2.581 | 1 | 0.0047 | 0.0054 | 0.0074 | 0.0099 | 0.0140 | 0.0183 | 45% |
| K–O | 2.581 | 1 | 0.0047 | 0.0054 | 0.0076 | 0.0102 | 0.0144 | 0.0187 | 45% |
| K–O | 2.588 | 1 | 0.0048 | 0.0055 | 0.0077 | 0.0103 | 0.0146 | 0.0190 | 45% |
| K–O | 2.596 | 1 | 0.0043 | 0.0052 | 0.0074 | 0.0100 | 0.0141 | 0.0184 | 40% |
| K–O | 2.604 | 1 | 0.0046 | 0.0056 | 0.0082 | 0.0112 | 0.0159 | 0.0208 | 39% |
| K–O | 2.621 | 1 | 0.0050 | 0.0054 | 0.0070 | 0.0093 | 0.0130 | 0.0168 | 46% |
| K–O | 2.628 | 1 | 0.0044 | 0.0052 | 0.0074 | 0.0100 | 0.0141 | 0.0184 | 38% |
| K–O | 2.675 | 1 | 0.0051 | 0.0067 | 0.0102 | 0.0141 | 0.0202 | 0.0265 | 33% |
| K–O | 2.710 | 1 | 0.0059 | 0.0068 | 0.0097 | 0.0131 | 0.0188 | 0.0246 | 41% |
| K–O | 2.736 | 1 | 0.0058 | 0.0068 | 0.0096 | 0.0131 | 0.0188 | 0.0246 | 36% |
| K–O | 2.779 | 1 | 0.0053 | 0.0064 | 0.0093 | 0.0127 | 0.0181 | 0.0237 | 29% |
| K–O | 2.780 | 1 | 0.0063 | 0.0075 | 0.0109 | 0.0149 | 0.0215 | 0.0282 | 32% |
| K–O | 2.798 | 1 | 0.0055 | 0.0067 | 0.0099 | 0.0136 | 0.0195 | 0.0256 | 28% |
| K–O | 2.803 | 1 | 0.0055 | 0.0067 | 0.0098 | 0.0135 | 0.0193 | 0.0254 | 28% |
| K–O | 2.808 | 1 | 0.0056 | 0.0078 | 0.0123 | 0.0172 | 0.0249 | 0.0328 | 20% |
| K–O | 2.810 | 1 | 0.0055 | 0.0067 | 0.0098 | 0.0135 | 0.0193 | 0.0253 | 27% |
| K–O | 2.823 | 1 | 0.0056 | 0.0068 | 0.0101 | 0.0139 | 0.0200 | 0.0262 | 25% |
| K–O | 2.824 | 1 | 0.0056 | 0.0069 | 0.0102 | 0.0141 | 0.0202 | 0.0265 | 26% |
| K–O | 2.833 | 1 | 0.0068 | 0.0113 | 0.0193 | 0.0277 | 0.0407 | 0.0538 | 16% |
| K–O | 2.842 | 1 | 0.0055 | 0.0069 | 0.0102 | 0.0141 | 0.0203 | 0.0266 | 23% |
| K–O | 2.845 | 1 | 0.0056 | 0.0070 | 0.0104 | 0.0144 | 0.0206 | 0.0271 | 24% |
| K–O | 2.847 | 1 | 0.0058 | 0.0072 | 0.0108 | 0.0149 | 0.0215 | 0.0282 | 23% |
| K–O | 2.847 | 1 | 0.0057 | 0.0071 | 0.0106 | 0.0147 | 0.0212 | 0.0278 | 24% |
| K–O | 2.850 | 1 | 0.0056 | 0.0069 | 0.0104 | 0.0143 | 0.0206 | 0.0270 | 24% |
| K–O | 2.861 | 1 | 0.0058 | 0.0072 | 0.0109 | 0.0151 | 0.0217 | 0.0285 | 22% |
| K–O | 2.870 | 1 | 0.0058 | 0.0073 | 0.0110 | 0.0153 | 0.0221 | 0.0290 | 23% |
| K–O | 2.905 | 1 | 0.0058 | 0.0073 | 0.0111 | 0.0154 | 0.0223 | 0.0292 | 19% |
| K–O | 2.909 | 1 | 0.0057 | 0.0072 | 0.0109 | 0.0151 | 0.0217 | 0.0285 | 19% |
| K–O | 2.922 | 1 | 0.0059 | 0.0075 | 0.0115 | 0.0160 | 0.0232 | 0.0304 | 19% |
| K–O | 2.931 | 1 | 0.0059 | 0.0075 | 0.0115 | 0.0160 | 0.0231 | 0.0303 | 18% |
| K–O | 2.965 | 1 | 0.0059 | 0.0077 | 0.0118 | 0.0164 | 0.0238 | 0.0312 | 16% |
| K–O | 3.016 | 1 | 0.0077 | 0.0139 | 0.0244 | 0.0354 | 0.0523 | 0.0692 | 6% |
| Sb–O | 1.956 | 1 | 0.0019 | 0.0019 | 0.0020 | 0.0023 | 0.0027 | 0.0033 | 78% |
| Sb–O | 1.960 | 1 | 0.0020 | 0.0020 | 0.0021 | 0.0023 | 0.0028 | 0.0035 | 77% |
| Sb–O | 1.962 | 1 | 0.0020 | 0.0020 | 0.0021 | 0.0024 | 0.0029 | 0.0035 | 77% |
| Sb–O | 1.963 | 1 | 0.0020 | 0.0020 | 0.0021 | 0.0024 | 0.0029 | 0.0035 | 77% |
| Sb–O | 1.964 | 1 | 0.0020 | 0.0020 | 0.0021 | 0.0024 | 0.0029 | 0.0035 | 78% |
| Sb–O | 1.966 | 1 | 0.0020 | 0.0020 | 0.0021 | 0.0023 | 0.0029 | 0.0035 | 77% |
| Sb–O | 1.966 | 1 | 0.0020 | 0.0020 | 0.0021 | 0.0024 | 0.0029 | 0.0035 | 77% |
| Sb–O | 1.967 | 1 | 0.0020 | 0.0020 | 0.0021 | 0.0024 | 0.0029 | 0.0035 | 77% |
| Sb–O | 1.968 | 1 | 0.0020 | 0.0020 | 0.0022 | 0.0024 | 0.0029 | 0.0036 | 78% |
| Sb–O | 1.968 | 1 | 0.0020 | 0.0020 | 0.0022 | 0.0024 | 0.0029 | 0.0036 | 78% |
| Sb–O | 1.969 | 1 | 0.0020 | 0.0020 | 0.0021 | 0.0024 | 0.0029 | 0.0036 | 77% |
| Sb–O | 1.970 | 1 | 0.0020 | 0.0020 | 0.0021 | 0.0024 | 0.0029 | 0.0036 | 77% |
| Sb–O | 1.971 | 1 | 0.0020 | 0.0020 | 0.0022 | 0.0024 | 0.0030 | 0.0036 | 77% |
| Sb–O | 1.973 | 1 | 0.0020 | 0.0021 | 0.0022 | 0.0024 | 0.0030 | 0.0037 | 77% |
| Sb–O | 1.974 | 1 | 0.0020 | 0.0021 | 0.0022 | 0.0024 | 0.0030 | 0.0037 | 77% |
| Sb–O | 1.974 | 1 | 0.0020 | 0.0021 | 0.0022 | 0.0024 | 0.0030 | 0.0037 | 76% |
| Sb–O | 1.975 | 1 | 0.0020 | 0.0020 | 0.0022 | 0.0024 | 0.0030 | 0.0036 | 77% |
| Sb–O | 1.976 | 1 | 0.0020 | 0.0021 | 0.0022 | 0.0025 | 0.0030 | 0.0037 | 76% |
| Sb–O | 1.978 | 1 | 0.0020 | 0.0021 | 0.0022 | 0.0025 | 0.0030 | 0.0037 | 77% |
| Sb–O | 1.978 | 1 | 0.0021 | 0.0021 | 0.0022 | 0.0025 | 0.0031 | 0.0038 | 77% |
| Sb–O | 1.978 | 1 | 0.0021 | 0.0021 | 0.0022 | 0.0025 | 0.0031 | 0.0037 | 77% |
| Sb–O | 1.980 | 1 | 0.0020 | 0.0021 | 0.0022 | 0.0025 | 0.0031 | 0.0038 | 76% |
| Sb–O | 1.980 | 1 | 0.0020 | 0.0021 | 0.0022 | 0.0025 | 0.0031 | 0.0037 | 76% |
| Sb–O | 1.982 | 1 | 0.0021 | 0.0021 | 0.0022 | 0.0025 | 0.0031 | 0.0038 | 76% |
| Sb–O | 1.982 | 1 | 0.0021 | 0.0021 | 0.0022 | 0.0025 | 0.0031 | 0.0038 | 76% |
| Sb–O | 1.982 | 1 | 0.0021 | 0.0021 | 0.0022 | 0.0025 | 0.0031 | 0.0038 | 76% |
| Sb–O | 1.983 | 1 | 0.0021 | 0.0021 | 0.0022 | 0.0025 | 0.0031 | 0.0038 | 76% |
| Sb–O | 1.984 | 1 | 0.0021 | 0.0022 | 0.0023 | 0.0026 | 0.0032 | 0.0039 | 77% |
| Sb–O | 1.984 | 1 | 0.0021 | 0.0021 | 0.0022 | 0.0025 | 0.0031 | 0.0038 | 76% |
| Sb–O | 1.986 | 1 | 0.0021 | 0.0021 | 0.0023 | 0.0026 | 0.0032 | 0.0039 | 76% |
| Sb–O | 1.986 | 1 | 0.0021 | 0.0021 | 0.0023 | 0.0026 | 0.0032 | 0.0039 | 77% |
| Sb–O | 1.987 | 1 | 0.0021 | 0.0021 | 0.0023 | 0.0026 | 0.0032 | 0.0039 | 77% |
| Sb–O | 1.988 | 1 | 0.0021 | 0.0021 | 0.0023 | 0.0026 | 0.0032 | 0.0039 | 76% |
| Sb–O | 1.988 | 1 | 0.0021 | 0.0021 | 0.0023 | 0.0026 | 0.0032 | 0.0039 | 75% |
| Sb–O | 1.989 | 1 | 0.0021 | 0.0021 | 0.0023 | 0.0026 | 0.0032 | 0.0039 | 76% |
| Sb–O | 1.989 | 1 | 0.0021 | 0.0021 | 0.0023 | 0.0026 | 0.0032 | 0.0039 | 76% |
| Sb–O | 1.989 | 1 | 0.0021 | 0.0021 | 0.0023 | 0.0026 | 0.0032 | 0.0039 | 76% |
| Sb–O | 1.990 | 1 | 0.0021 | 0.0021 | 0.0023 | 0.0026 | 0.0032 | 0.0040 | 77% |
| Sb–O | 1.990 | 1 | 0.0021 | 0.0021 | 0.0023 | 0.0026 | 0.0032 | 0.0039 | 76% |
| Sb–O | 1.990 | 1 | 0.0021 | 0.0022 | 0.0023 | 0.0026 | 0.0033 | 0.0040 | 75% |
| Sb–O | 1.991 | 1 | 0.0021 | 0.0022 | 0.0023 | 0.0026 | 0.0032 | 0.0040 | 75% |
| Sb–O | 1.992 | 1 | 0.0021 | 0.0022 | 0.0023 | 0.0026 | 0.0032 | 0.0040 | 75% |
| Sb–O | 1.992 | 1 | 0.0021 | 0.0022 | 0.0023 | 0.0026 | 0.0033 | 0.0040 | 76% |
| Sb–O | 1.993 | 1 | 0.0022 | 0.0022 | 0.0023 | 0.0026 | 0.0033 | 0.0041 | 76% |
| Sb–O | 1.993 | 1 | 0.0021 | 0.0022 | 0.0023 | 0.0026 | 0.0033 | 0.0040 | 76% |
| Sb–O | 1.993 | 1 | 0.0021 | 0.0022 | 0.0023 | 0.0026 | 0.0033 | 0.0040 | 76% |
| Sb–O | 1.993 | 1 | 0.0021 | 0.0021 | 0.0023 | 0.0026 | 0.0032 | 0.0040 | 76% |
| Sb–O | 1.994 | 1 | 0.0021 | 0.0022 | 0.0023 | 0.0026 | 0.0033 | 0.0040 | 76% |
| Sb–O | 1.996 | 1 | 0.0022 | 0.0022 | 0.0023 | 0.0026 | 0.0033 | 0.0040 | 75% |
| Sb–O | 1.997 | 1 | 0.0022 | 0.0022 | 0.0024 | 0.0027 | 0.0033 | 0.0041 | 76% |
| Sb–O | 1.999 | 1 | 0.0022 | 0.0022 | 0.0024 | 0.0027 | 0.0034 | 0.0042 | 76% |
| Sb–O | 1.999 | 1 | 0.0022 | 0.0022 | 0.0023 | 0.0027 | 0.0033 | 0.0041 | 75% |
| Sb–O | 2.000 | 1 | 0.0022 | 0.0022 | 0.0024 | 0.0027 | 0.0033 | 0.0041 | 75% |
| Sb–O | 2.000 | 1 | 0.0022 | 0.0022 | 0.0024 | 0.0027 | 0.0034 | 0.0041 | 75% |
| Sb–O | 2.000 | 1 | 0.0022 | 0.0022 | 0.0024 | 0.0027 | 0.0034 | 0.0041 | 76% |
| Sb–O | 2.001 | 1 | 0.0022 | 0.0022 | 0.0024 | 0.0027 | 0.0034 | 0.0042 | 75% |
| Sb–O | 2.001 | 1 | 0.0022 | 0.0022 | 0.0024 | 0.0027 | 0.0034 | 0.0042 | 74% |
| Sb–O | 2.002 | 1 | 0.0022 | 0.0022 | 0.0024 | 0.0027 | 0.0034 | 0.0042 | 76% |
| Sb–O | 2.004 | 1 | 0.0022 | 0.0022 | 0.0024 | 0.0027 | 0.0034 | 0.0043 | 75% |
| Sb–O | 2.004 | 1 | 0.0022 | 0.0022 | 0.0024 | 0.0027 | 0.0035 | 0.0043 | 75% |
| Sb–O | 2.006 | 1 | 0.0022 | 0.0022 | 0.0024 | 0.0028 | 0.0035 | 0.0043 | 75% |
| Sb–O | 2.007 | 1 | 0.0022 | 0.0023 | 0.0024 | 0.0028 | 0.0035 | 0.0043 | 75% |
| Sb–O | 2.009 | 1 | 0.0023 | 0.0023 | 0.0025 | 0.0028 | 0.0036 | 0.0044 | 75% |
| Sb–O | 2.012 | 1 | 0.0023 | 0.0023 | 0.0025 | 0.0028 | 0.0036 | 0.0044 | 74% |
| Sb–O | 2.027 | 1 | 0.0022 | 0.0023 | 0.0025 | 0.0029 | 0.0037 | 0.0046 | 72% |
| Sb–O | 2.028 | 1 | 0.0022 | 0.0023 | 0.0025 | 0.0029 | 0.0037 | 0.0046 | 73% |
| Sb–O | 2.031 | 1 | 0.0022 | 0.0023 | 0.0025 | 0.0030 | 0.0038 | 0.0047 | 72% |
| Sb–O | 2.046 | 1 | 0.0023 | 0.0024 | 0.0027 | 0.0032 | 0.0041 | 0.0051 | 69% |
| Sb–O | 2.047 | 1 | 0.0023 | 0.0024 | 0.0027 | 0.0032 | 0.0041 | 0.0051 | 71% |
| Sb–O | 2.051 | 1 | 0.0023 | 0.0024 | 0.0027 | 0.0032 | 0.0041 | 0.0052 | 69% |
| Sb–O | 2.052 | 1 | 0.0023 | 0.0024 | 0.0027 | 0.0032 | 0.0042 | 0.0052 | 71% |
| Sb–O | 2.062 | 1 | 0.0024 | 0.0025 | 0.0028 | 0.0033 | 0.0043 | 0.0054 | 68% |
| Au–O | 2.012 | 1 | 0.0019 | 0.0019 | 0.0021 | 0.0024 | 0.0030 | 0.0037 | 78% |
| Au–O | 2.015 | 1 | 0.0019 | 0.0019 | 0.0021 | 0.0025 | 0.0031 | 0.0038 | 78% |
| Au–O | 2.020 | 1 | 0.0019 | 0.0019 | 0.0022 | 0.0025 | 0.0031 | 0.0039 | 77% |
| Au–O | 2.030 | 1 | 0.0019 | 0.0020 | 0.0022 | 0.0026 | 0.0033 | 0.0041 | 77% |
| Tl–O | 2.557 | 1 | 0.0035 | 0.0052 | 0.0083 | 0.0115 | 0.0167 | 0.0219 | 44% |
| Tl–O | 2.577 | 1 | 0.0036 | 0.0055 | 0.0088 | 0.0124 | 0.0179 | 0.0235 | 37% |
| Tl–O | 2.587 | 1 | 0.0034 | 0.0049 | 0.0075 | 0.0104 | 0.0150 | 0.0197 | 38% |
| Tl–O | 2.608 | 1 | 0.0035 | 0.0052 | 0.0081 | 0.0113 | 0.0163 | 0.0214 | 37% |
| Tl–O | 2.608 | 1 | 0.0037 | 0.0058 | 0.0093 | 0.0131 | 0.0190 | 0.0250 | 37% |
| Tl–O | 2.717 | 1 | 0.0040 | 0.0069 | 0.0116 | 0.0166 | 0.0242 | 0.0319 | 26% |
| Tl–O | 2.835 | 1 | 0.0043 | 0.0069 | 0.0114 | 0.0163 | 0.0237 | 0.0313 | 25% |
| Tl–O | 2.969 | 1 | 0.0047 | 0.0072 | 0.0117 | 0.0167 | 0.0243 | 0.0321 | 20% |
| Tl–O | 3.020 | 1 | 0.0043 | 0.0071 | 0.0117 | 0.0167 | 0.0244 | 0.0322 | 17% |
| Tl–O | 3.056 | 1 | 0.0048 | 0.0077 | 0.0127 | 0.0182 | 0.0266 | 0.0351 | 16% |
| Tl–O | 3.199 | 1 | 0.0045 | 0.0072 | 0.0120 | 0.0171 | 0.0250 | 0.0329 | 12% |
| Tl–O | 3.222 | 1 | 0.0048 | 0.0079 | 0.0133 | 0.0190 | 0.0279 | 0.0369 | 10% |

Where a shell is narrow, a measurement sees its thermal σ² and the static variance of its lengths added together. By kind, and split at any gap of over 0.2 Å, these are:

| Pair | Contacts in the primitive cell | Mean length (Å) | Static variance (Å²) | Thermal σ² at 20 K (Å²) | At 300 K | Range of lengths (Å) | Range of σ² at 300 K |
| --- | --- | --- | --- | --- | --- | --- | --- |
| K–O | 47 | 2.716 | 0.0205 | 0.0052 | 0.0131 | 2.548 to 3.016 | 0.0090 to 0.0354 |
| Sb–O | 72 | 1.992 | 0.0005 | 0.0021 | 0.0026 | 1.956 to 2.062 | 0.0023 to 0.0033 |
| Au–O | 4 | 2.019 | 0.0000 | 0.0019 | 0.0025 | 2.012 to 2.030 | 0.0024 to 0.0026 |
| Tl–O | 12 | 2.830 | 0.0588 | 0.0041 | 0.0149 | 2.557 to 3.222 | 0.0104 to 0.0190 |

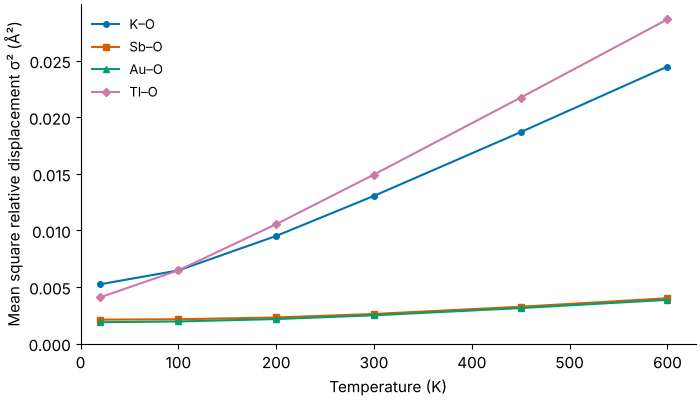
The mean σ² of each kind of near contact in F1-1. A stiff bond has a small value that rises slowly.

#### Pair distribution

Every pair within 13.5 Å adds a Gaussian of variance σ² at its distance. With ρᵢⱼ(r) the pairs of two elements per Å and per atom, each counted from both of its atoms, ρ the atoms per Å³ and w an element's weight, G(r) = Σ wᵢ·wⱼ·ρᵢⱼ(r)/(⟨w⟩²·r) − 4πr·ρ. Here ρ = 1/15.296. For X-rays w is taken as the atomic number, and for neutrons it is the natural element's scattering length in pymatgen's table. At 300 K, in 1/Å²:

| r (Å) | X-rays | neutrons |
| --- | --- | --- |
| 1.20 | −0.99 | −0.99 |
| 1.30 | −1.07 | −1.07 |
| 1.40 | −1.15 | −1.15 |
| 1.50 | −1.23 | −1.23 |
| 1.60 | −1.31 | −1.31 |
| 1.70 | −1.40 | −1.40 |
| 1.80 | −1.47 | −1.46 |
| 1.90 | 0.28 | 0.84 |
| 2.00 | 5.57 | 7.69 |
| 2.10 | −0.58 | −0.26 |
| 2.20 | −1.79 | −1.78 |
| 2.30 | −1.87 | −1.85 |
| 2.40 | −1.78 | −1.38 |
| 2.50 | −1.37 | 0.41 |
| 2.60 | −1.34 | −0.06 |
| 2.70 | −1.54 | −0.08 |
| 2.80 | −1.47 | 1.85 |
| 2.90 | −1.45 | 2.03 |
| 3.00 | 0.93 | 1.04 |
| 3.10 | 4.70 | 0.84 |
| 3.20 | 0.06 | −1.13 |
| 3.30 | −0.97 | −1.79 |
| 3.40 | −0.65 | −1.46 |
| 3.50 | 0.60 | −0.67 |
| 3.60 | 2.02 | −0.07 |
| 3.70 | 1.32 | −0.07 |
| 3.80 | 0.52 | 0.62 |
| 3.90 | 1.68 | 2.33 |
| 4.00 | 2.19 | 1.18 |
| 4.10 | 1.10 | −1.10 |
| 4.20 | −0.72 | −1.93 |
| 4.30 | −1.96 | −2.22 |
| 4.40 | −2.03 | −2.09 |
| 4.50 | −0.93 | −1.18 |
| 4.60 | 0.72 | 0.31 |
| 4.70 | 0.62 | 0.01 |
| 4.80 | −0.13 | −0.34 |
| 4.90 | −0.49 | 0.27 |
| 5.00 | −0.77 | 1.14 |
| 5.10 | −0.99 | 1.92 |
| 5.20 | −0.36 | 2.47 |
| 5.30 | 3.03 | 3.50 |
| 5.40 | 2.21 | 2.40 |
| 5.50 | −0.98 | −0.32 |
| 5.60 | −1.46 | −1.70 |
| 5.70 | −1.53 | −2.21 |
| 5.80 | −1.81 | −2.41 |
| 5.90 | −1.94 | −2.38 |
| 6.00 | −1.53 | −2.04 |
| 6.10 | 0.06 | −1.06 |
| 6.20 | 1.33 | 0.06 |
| 6.30 | 0.50 | 0.55 |
| 6.40 | −0.20 | 0.90 |
| 6.50 | 0.28 | 1.21 |
| 6.60 | 1.83 | 1.48 |
| 6.70 | 3.07 | 0.98 |
| 6.80 | 3.08 | 0.61 |
| 6.90 | 2.06 | 0.90 |
| 7.00 | 1.87 | 1.67 |
| 7.10 | 1.30 | 1.15 |
| 7.20 | −0.60 | −0.67 |
| 7.30 | −2.19 | −1.78 |
| 7.40 | −2.94 | −2.01 |
| 7.50 | −3.10 | −1.71 |
| 7.60 | −2.94 | −0.97 |
| 7.70 | −2.38 | 0.55 |
| 7.80 | −1.66 | 1.74 |
| 7.90 | −1.54 | 0.89 |
| 8.00 | −0.87 | −0.10 |

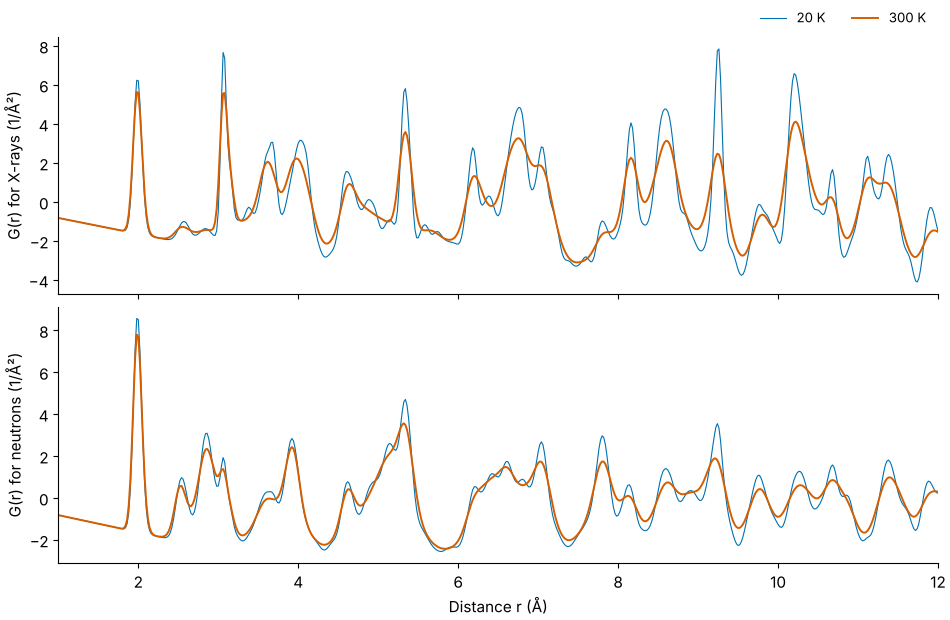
The reduced pair distribution function of F1-1 at 20 and 300 K, weighted for X-rays and for neutrons. The peaks' widths come from harmonic vibration alone, with no instrument's blur.

#### Kinetic energies and isotopes

An atom's kinetic energy K is half of its share of every mode's energy, and its mean force constant is its mass times its mean square angular frequency. K exceeds the classical 3kT/2 by an amount that, when hot, goes as the force constant over the mass, so among one element's sites the stiffest draws the heavy isotopes most. Modes too soft to count elsewhere are given their classical energy here. For a nominal isotope one unit heavier than the element's mean mass m, whether or not it has one, ln β = (K/kT − 3/2)/(m + 1), to first order in the mass. For the first site below at 300 K that is (56.018/25.852 − 1.5)/(16.00 + 1) = 39.23×10⁻³. Between two phases at equilibrium the difference of their 1000 ln β is the vibrational part of the fractionation, per thousand. In the heaviest elements the nucleus's size matters more.

| Element | Atoms | Nearest neighbour (Å) | K at 20 K (meV) | K at 300 K | K at 600 K | Force constant (N/m) | 1000 ln β at 300 K | At 600 K |
| --- | --- | --- | --- | --- | --- | --- | --- | --- |
| O | 1 | 1.956 | 43.904 | 56.018 | 86.999 | 248 | 39.23 | 10.74 |
| O | 1 | 1.975 | 44.411 | 56.031 | 86.974 | 247 | 39.26 | 10.72 |
| O | 1 | 1.974 | 43.796 | 55.498 | 86.651 | 238 | 38.05 | 10.35 |
| O | 1 | 1.971 | 44.269 | 56.028 | 86.979 | 247 | 39.25 | 10.72 |
| O | 1 | 1.986 | 43.758 | 55.640 | 86.746 | 241 | 38.37 | 10.46 |
| O | 1 | 1.967 | 44.476 | 56.222 | 87.098 | 250 | 39.70 | 10.86 |
| O | 1 | 1.978 | 44.247 | 55.972 | 86.941 | 246 | 39.13 | 10.68 |
| O | 1 | 1.982 | 44.069 | 55.858 | 86.874 | 244 | 38.87 | 10.60 |
| O | 1 | 1.989 | 44.029 | 55.838 | 86.864 | 244 | 38.82 | 10.59 |
| O | 1 | 1.964 | 43.190 | 55.481 | 86.674 | 239 | 38.01 | 10.37 |
| O | 1 | 1.993 | 43.208 | 55.068 | 86.396 | 231 | 37.07 | 10.06 |
| O | 1 | 1.984 | 42.648 | 54.941 | 86.343 | 230 | 36.78 | 10.00 |
| O | 1 | 1.962 | 42.968 | 55.206 | 86.504 | 234 | 37.38 | 10.18 |
| O | 1 | 1.963 | 43.230 | 55.422 | 86.635 | 238 | 37.87 | 10.33 |
| O | 1 | 1.978 | 43.279 | 55.476 | 86.664 | 239 | 38.00 | 10.36 |
| O | 1 | 1.973 | 44.670 | 56.258 | 87.112 | 251 | 39.78 | 10.87 |
| O | 1 | 1.976 | 44.358 | 56.152 | 87.058 | 249 | 39.54 | 10.81 |
| O | 1 | 1.987 | 43.952 | 55.785 | 86.832 | 243 | 38.70 | 10.55 |
| O | 1 | 1.990 | 43.888 | 55.766 | 86.825 | 243 | 38.66 | 10.55 |
| O | 1 | 1.982 | 44.186 | 56.024 | 86.980 | 247 | 39.24 | 10.72 |
| O | 1 | 1.992 | 43.797 | 55.663 | 86.758 | 241 | 38.42 | 10.47 |
| O | 1 | 1.966 | 44.100 | 56.120 | 87.052 | 249 | 39.46 | 10.80 |
| O | 1 | 2.012 | 46.445 | 57.521 | 87.884 | 272 | 42.65 | 11.75 |
| O | 1 | 1.968 | 43.005 | 55.242 | 86.527 | 235 | 37.46 | 10.21 |
| O | 1 | 1.968 | 43.204 | 55.440 | 86.646 | 238 | 37.91 | 10.34 |
| O | 1 | 2.030 | 45.329 | 56.682 | 87.378 | 258 | 40.74 | 11.18 |
| O | 1 | 2.015 | 46.297 | 57.431 | 87.833 | 271 | 42.45 | 11.69 |
| O | 1 | 1.982 | 44.117 | 55.924 | 86.915 | 245 | 39.02 | 10.65 |
| O | 1 | 1.983 | 44.364 | 56.067 | 86.998 | 248 | 39.34 | 10.74 |
| O | 1 | 1.970 | 44.908 | 56.474 | 87.246 | 255 | 40.27 | 11.03 |
| O | 1 | 1.969 | 45.044 | 56.568 | 87.300 | 256 | 40.48 | 11.09 |
| O | 1 | 1.974 | 44.061 | 55.960 | 86.947 | 246 | 39.10 | 10.68 |
| O | 1 | 1.966 | 44.940 | 56.542 | 87.290 | 256 | 40.42 | 11.08 |
| O | 1 | 1.991 | 43.959 | 55.463 | 86.614 | 237 | 37.97 | 10.31 |
| O | 1 | 1.960 | 42.741 | 55.024 | 86.397 | 232 | 36.97 | 10.06 |
| O | 1 | 2.020 | 45.589 | 57.029 | 87.605 | 265 | 41.53 | 11.43 |
| K | 1 | 2.576 | 14.123 | 40.649 | 78.504 | 59 | 1.80 | 0.46 |
| K | 1 | 2.604 | 12.879 | 40.402 | 78.378 | 51 | 1.57 | 0.40 |
| K | 1 | 2.561 | 14.530 | 40.756 | 78.559 | 62 | 1.91 | 0.48 |
| K | 1 | 2.564 | 14.210 | 40.675 | 78.517 | 60 | 1.83 | 0.46 |
| K | 1 | 2.548 | 14.509 | 40.759 | 78.561 | 63 | 1.91 | 0.48 |
| K | 1 | 2.553 | 14.402 | 40.729 | 78.545 | 62 | 1.88 | 0.48 |
| K | 1 | 2.596 | 12.521 | 40.391 | 78.374 | 51 | 1.56 | 0.39 |
| K | 1 | 2.551 | 14.597 | 40.784 | 78.574 | 63 | 1.94 | 0.49 |
| Sb | 1 | 1.967 | 22.369 | 44.529 | 80.602 | 601 | 1.81 | 0.48 |
| Sb | 1 | 1.978 | 22.521 | 44.631 | 80.655 | 611 | 1.84 | 0.49 |
| Sb | 1 | 1.964 | 22.380 | 44.576 | 80.625 | 605 | 1.83 | 0.48 |
| Sb | 1 | 1.962 | 22.542 | 44.640 | 80.665 | 614 | 1.85 | 0.49 |
| Sb | 1 | 1.986 | 22.186 | 44.490 | 80.577 | 596 | 1.80 | 0.48 |
| Sb | 1 | 1.988 | 22.251 | 44.517 | 80.593 | 599 | 1.81 | 0.48 |
| Sb | 1 | 1.966 | 22.567 | 44.636 | 80.661 | 613 | 1.85 | 0.49 |
| Sb | 1 | 1.975 | 22.542 | 44.656 | 80.670 | 614 | 1.85 | 0.49 |
| Sb | 1 | 1.970 | 22.416 | 44.578 | 80.631 | 607 | 1.83 | 0.48 |
| Sb | 1 | 1.966 | 22.376 | 44.495 | 80.585 | 598 | 1.80 | 0.48 |
| Sb | 1 | 1.960 | 22.579 | 44.640 | 80.664 | 613 | 1.85 | 0.49 |
| Sb | 1 | 1.956 | 22.505 | 44.615 | 80.652 | 611 | 1.84 | 0.49 |
| Au | 1 | 2.012 | 9.550 | 40.027 | 78.208 | 207 | 0.24 | 0.06 |
| Au | 1 | 2.020 | 9.479 | 39.972 | 78.177 | 197 | 0.23 | 0.06 |
| Tl | 1 | 2.557 | 5.674 | 39.082 | 77.709 | 50 | 0.06 | 0.01 |
| Tl | 1 | 2.577 | 5.825 | 39.100 | 77.718 | 53 | 0.06 | 0.02 |

### Limits

The motion is harmonic, so the peaks are symmetric. These values have no error bar of their own. With the force constants interpolated between the supercell's own wave vectors, F1-1 has imaginary modes down to 0.10i THz, which are left out of any sum that meets them. At q = (0, 0, −1/6) in the conventional cell's reciprocal axes, interpolation gives 0.10i THz, and a supercell that holds that wave vector gives 0.25 THz. So that mode is an artefact of the interpolation. No separate long-range electric term is added to the phonons, so the splitting of longitudinal from transverse optical modes is missing at Γ and rough near it.

## Optical properties of K4TlSb6AuO18 in polymorph F1-1

It is one ordered structure, in space group P1.

#### Set-up

The cell has 60 atoms, and these vectors in Å, which fix the axes x, y and z and all fractional coordinates: a₁ = (9.2819, -0.0001, -0.0047); a₂ = (-4.6400, 8.0779, 0.0000); a₃ = (-1.8164, -2.8255, 12.4022). The ground state is that of r²SCAN+rVV10 in VASP, at 600 eV on a 2×2×2 mesh, with 536 valence electrons.

```
       N       E                     dE             d eps       ncg     rms          rms(c)
DAV:   1    -0.878677276362E+03   -0.87868E+03   -0.15333E+01  9936   0.414E+01    0.774E+00
DAV:   2    -0.878109402106E+03    0.56787E+00   -0.22987E+00  9920   0.276E+01    0.442E+00
DAV:   3    -0.878065495342E+03    0.43907E-01   -0.11105E+00 10368   0.100E+01    0.230E+00
DAV:   4    -0.878075802119E+03   -0.10307E-01   -0.21300E-01 10368   0.503E+00    0.202E+00
DAV:   5    -0.878081131590E+03   -0.53295E-02   -0.39931E-02 10368   0.161E+00    0.700E-01
DAV:   6    -0.878079720266E+03    0.14113E-02   -0.11709E-02 10104   0.129E+00    0.461E-01
DAV:   7    -0.878079525932E+03    0.19433E-03   -0.51390E-03 10360   0.499E-01    0.176E-01
DAV:   8    -0.878079616142E+03   -0.90210E-04   -0.10084E-03  9424   0.286E-01    0.568E-02
DAV:   9    -0.878079634433E+03   -0.18291E-04   -0.34797E-04  6896   0.204E-01    0.300E-02
DAV:  10    -0.878079646007E+03   -0.11574E-04   -0.17837E-04  6368   0.111E-01
   1 F= -.87807965E+03 E0= -.87807965E+03  d E =-.154224E-46
```

Its density was then held while many empty bands were found on other meshes. ε₂ is the sum of the squared dipoles of all the vertical transitions at each energy, broadened by Gaussians of 0.1 eV, since tetrahedra need too much memory in so large a cell. This treats electrons and holes as independent, so it has no excitons, no local fields and no transitions that need a phonon. These are the optical run's main settings.

```
ENCUT = 600
NBANDS = 530
ISMEAR = 0
SIGMA = 0.1
METAGGA = R2SCAN
LUSE_VDW = True
BPARAM = 11.95
CPARAM = 0.0093
ICHARG = 11
LOPTICS = True
OMEGAMAX = 120
NEDOS = 12001
CSHIFT = 1e-06
```

#### Convergence

On the 2×2×1 mesh VASP's real part begins with the static tensor:

```
  frequency dependent      REAL DIELECTRIC FUNCTION (independent particle, no local field effects) density-density
     E(ev)        X           Y           Z
    0.000000    3.656613    3.626884    3.520766
```

On the 3×3×2 mesh VASP's real part begins with the static tensor:

```
  frequency dependent      REAL DIELECTRIC FUNCTION (independent particle, no local field effects) density-density
     E(ev)        X           Y           Z
    0.000000    3.640624    3.617946    3.550137
```

| Mesh | Distinct points | Bands | Complete to (eV) | Least direct gap (eV) | ε₁(0) along x | Along y | Along z | Mean |
| --- | --- | --- | --- | --- | --- | --- | --- | --- |
| 2×2×1 | 4 | 544 | 24.46 | 2.482 | 3.656 | 3.627 | 3.520 | 3.601 |
| 3×3×2 | 10 | 544 | 24.4 | 2.482 | 3.640 | 3.618 | 3.550 | 3.603 |

A run is complete up to its top band's lowest level, measured from the valence top. VASP rounds the number of bands up to suit its processors, so two meshes can have unlike numbers. The finer mesh is the one used from here on. As a check, the static limit was also summed directly from the dipoles at the mesh's points, as ε = 1 + (8π e²/V) Σ w r²/ΔE, where r² is the squared dipole as a mean over x, y and z, with e² = 14.400 eV Å, V = 929.76 Å³ and w each point's weight with its spins. That gives 3.603, against 3.603 from VASP. Up to 22 eV, where both runs are complete, this sum is 3.449 on the coarser mesh and 3.450 on the finer. The table shows how this sum and the oscillator strengths build up with the transitions' energy.

| Up to (eV) | ε₁(0) so far | Electrons' worth of strength |
| --- | --- | --- |
| 3 | 1.013 | 0.08 |
| 4 | 1.117 | 0.98 |
| 5 | 1.379 | 4.58 |
| 6 | 1.677 | 10.64 |
| 7 | 1.879 | 16.36 |
| 8 | 2.055 | 23.07 |
| 9 | 2.264 | 33.33 |
| 10 | 2.526 | 49.24 |
| 12 | 2.857 | 75.76 |
| 14 | 3.045 | 96.91 |
| 16 | 3.182 | 117.59 |
| 18 | 3.276 | 135.74 |
| 20 | 3.363 | 156.97 |
| 22 | 3.450 | 182.80 |
| 24 | 3.515 | 205.93 |
| 26 | 3.555 | 222.31 |
| 28 | 3.567 | 228.33 |
| 30 | 3.575 | 232.49 |
| all | 3.603 | 265.90 |

A complete set of bands would give about the cell's 536 electrons, so 270 are missing, all in transitions above 24.4 eV. One electron's strength at the energy ΔE adds (4π e² ħ²/mV)/ΔE² = 1.48 eV²/ΔE² to the static permittivity. So the permittivity here is too low, by at most 270 × 1.48/24.4² = 0.67, and by less as far as those transitions lie higher.

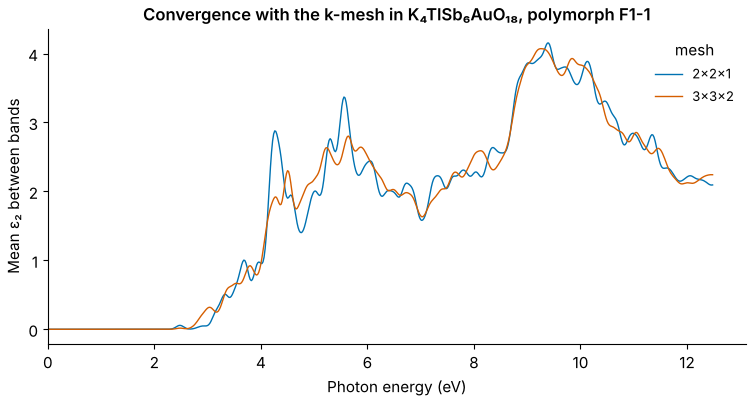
The mean ε₂ of transitions between bands on each k-mesh, as calculated, with no shift and no further smoothing.

#### The gap

The band edges were sought on the finer mesh and in a further run at the held density, at Γ and at the band edges' own points. These are VASP's levels in eV round the gap, where the edges and the least direct gap lie.

```
 k-point     2 :      -0.3333    0.3333    0.5000
  band No.  band energies     occupation
    267       2.6948      2.00000
    268       3.1438      2.00000
    269       5.9944      0.00000
    270       6.0392      0.00000
 k-point     1 :       0.0000    0.0000    0.0000
  band No.  band energies     occupation
    267       2.5947      2.00000
    268       2.9784      2.00000
    269       5.4602      0.00000
    270       5.7859      0.00000
```

So r²SCAN+rVV10 has the valence top at (-0.333, 0.333, 0.5) and the conduction bottom at Γ, and its gap is 5.4602 − 3.1438 = 2.316 eV. The least direct gap is 2.482 eV, at Γ.

A semilocal functional tends to make gaps too narrow, so the levels were calculated again in the hybrid HSE06. A gap needs fewer k-points than a spectrum does. It was run at 500 eV on a 2×2×1 mesh, with the band edges' own points added at no weight where the mesh lacks them. r²SCAN was run first with the same settings and no rVV10, to give the starting orbitals and a gap to compare with.

```
 k-point     4 :       0.5000    0.5000    0.0000
  band No.  band energies     occupation
    267       2.7067      2.00000
    268       3.2112      2.00000
    269       6.1457      0.00000
    270       6.4338      0.00000
 k-point     1 :       0.0000    0.0000    0.0000
  band No.  band energies     occupation
    267       2.6171      2.00000
    268       2.9958      2.00000
    269       5.5090      0.00000
    270       5.8268      0.00000
```

Its gap is 5.5090 − 3.2112 = 2.298 eV, and its least direct gap among these few points 2.513 eV. The hybrid then took these settings and cycles.

```
ENCUT = 500
NBANDS = 288
GGA = PE
LHFCALC = True
HFSCREEN = 0.20787
PRECFOCK = Fast
```

```
       N       E                     dE             d eps       ncg     rms          rms(c)
DAV:   1    -0.435529404244E+03   -0.43553E+03   -0.82182E+00  5024   0.184E+01    0.706E+00
DAV:   2    -0.435659441042E+03   -0.13004E+00   -0.10217E+00  5728   0.717E+00    0.542E+00
DAV:   3    -0.435670273682E+03   -0.10833E-01   -0.16382E-01  5296   0.279E+00    0.437E+00
DAV:   4    -0.435672673136E+03   -0.23995E-02   -0.59168E-02  4320   0.167E+00    0.334E+00
DAV:   5    -0.435674275454E+03   -0.16023E-02   -0.23528E-02  3744   0.107E+00    0.255E+00
DAV:   6    -0.435674476456E+03   -0.20100E-03   -0.75506E-03  2912   0.837E-01    0.193E+00
DAV:   7    -0.435674181734E+03    0.29472E-03   -0.16464E-03  1920   0.623E-01
   1 F= -.43567418E+03 E0= -.43567418E+03  d E =-.102964E-33
```

These are its levels at every point that was run.

```
 k-point     1 :       0.0000    0.0000    0.0000
  band No.  band energies     occupation
    267       2.0881      2.00000
    268       2.5875      2.00000
    269       5.7716      0.00000
    270       6.0829      0.00000
 k-point     2 :       0.5000    0.0000    0.0000
  band No.  band energies     occupation
    267       2.4332      2.00000
    268       2.6486      2.00000
    269       6.3760      0.00000
    270       6.6736      0.00000
 k-point     3 :       0.0000    0.5000    0.0000
  band No.  band energies     occupation
    267       2.2920      2.00000
    268       2.5721      2.00000
    269       6.4339      0.00000
    270       6.8787      0.00000
 k-point     4 :       0.5000    0.5000    0.0000
  band No.  band energies     occupation
    267       2.2057      2.00000
    268       2.8353      2.00000
    269       6.4746      0.00000
    270       6.7444      0.00000
 k-point     5 :      -0.3333    0.3333    0.5000
  band No.  band energies     occupation
    267       2.2089      2.00000
    268       2.7781      2.00000
    269       6.3161      0.00000
    270       6.3816      0.00000
```

The valence top lies at (0.5, 0.5, 0) and the conduction bottom at Γ, so the gap is 5.7716 − 2.8353 = 2.936 eV. Among these points the least direct gap is 3.184 eV, at Γ. At the same settings the hybrid thus changes the gap by +0.639 eV. Those settings, with no rVV10, a lower cutoff and fewer points, take the gap from r²SCAN+rVV10's 2.316 to 2.298 eV, which no error bar here covers. Against the gap of the spectrum's own bands, HSE06's lies 2.9363 − 2.3164 = 0.6199 eV higher. Moving all their empty levels up by that puts their least direct gap at 2.482 + 0.620 = 3.10 eV.

For an error bar both were run again on a 1×1×1 mesh. First r²SCAN, then HSE06:

```
 k-point     2 :      -0.3333    0.3333    0.5000
  band No.  band energies     occupation
    267       2.6995      2.00000
    268       3.1419      2.00000
    269       6.0446      0.00000
    270       6.0901      0.00000
 k-point     1 :       0.0000    0.0000    0.0000
  band No.  band energies     occupation
    267       2.6045      2.00000
    268       2.9809      2.00000
    269       5.5155      0.00000
    270       5.8382      0.00000
```

```
 k-point     2 :      -0.3333    0.3333    0.5000
  band No.  band energies     occupation
    267       2.2024      2.00000
    268       2.7720      2.00000
    269       6.3301      0.00000
    270       6.3935      0.00000
 k-point     1 :       0.0000    0.0000    0.0000
  band No.  band energies     occupation
    267       2.0649      2.00000
    268       2.5562      2.00000
    269       5.8030      0.00000
    270       6.1184      0.00000
```

Here the gaps are 5.5155 − 3.1419 = 2.374 eV and 5.8030 − 2.7720 = 3.031 eV, so the hybrid's change is +0.657 eV. HSE06's gaps on the two meshes differ by |2.9363 − 3.0310| = 0.0947 eV.

Heavy atoms' orbitals make up part of the band edges, so r²SCAN was also run with spinors and spin–orbit coupling, self-consistently on a 2×2×1 mesh with the band edges' own points added. Without the coupling it gave edges that are already printed above. These are the edges with it, where each level holds one electron.

```
 k-point     4 :       0.5000    0.5000    0.0000
  band No.  band energies     occupation
    533       2.7599      1.00000
    534       2.7599      1.00000
    535       3.2847      1.00000
    536       3.2847      1.00000
    537       6.1416      0.00000
    538       6.1416      0.00000
    539       6.4232      0.00000
    540       6.4232      0.00000
 k-point     1 :       0.0000    0.0000    0.0000
  band No.  band energies     occupation
    533       2.7294      1.00000
    534       2.7294      1.00000
    535       3.0494      1.00000
    536       3.0494      1.00000
    537       5.5079      0.00000
    538       5.5079      0.00000
    539       5.8160      0.00000
    540       5.8160      0.00000
```

The gap goes from 5.5090 − 3.2112 = 2.298 eV to 5.5079 − 3.2847 = 2.223 eV, a change of -0.075 eV. Added to HSE06's gap, that gives 2.86 eV. The spectrum below leaves the coupling out.

#### Which transitions are allowed

A transition's oscillator strength along an axis is f = ΔE |r|² / (ħ²/2m), with r the dipole between its two states, read from VASP's file WAVEDER. It is added up over degenerate levels, for one spin. ħ²/2m is 3.810 eV Å². Here and below, physical constants are CODATA's. V1 is the highest filled band and C1 the lowest empty one. Here a transition counts as allowed if f reaches 0.05 along some axis, as forbidden if it stays under 0.001, and as weak in between. These are the lowest at the points of the further run, among those from at most the 11 highest filled bands to at most the 7 lowest empty ones, with r²SCAN+rVV10's own energies.

At Γ:

| ΔE (eV) | From | To | r² along x, y, z (Å²) | f along x | f along y | f along z | Kind |
| --- | --- | --- | --- | --- | --- | --- | --- |
| 2.482 | V1 (O p 39%, Tl s 34% and Au d 16%) | C1 (O p 31%, Sb s 26% and O s 16%) | 0.0310, 0.0268, 0.0410 | 0.0202 | 0.0175 | 0.0267 | weak |
| 2.807 | V1 (O p 39%, Tl s 34% and Au d 16%) | C2 (O p 38%, Sb s 35% and O s 17%) | 0.0056, 0.0018, 0.0061 | 0.0041 | 0.0013 | 0.0045 | weak |
| 2.866 | V2 (Au d 39%, O p 35% and Tl s 11%) | C1 (O p 31%, Sb s 26% and O s 16%) | 0.0094, 0.0146, 0.0030 | 0.0071 | 0.0110 | 0.0023 | weak |
| 3.009 | V3 (O p 50%, Tl s 23% and Au d 15%) | C1 (O p 31%, Sb s 26% and O s 16%) | 0.0013, 0.0023, 0.0010 | 0.0010 | 0.0018 | 0.0008 | weak |
| 3.060 | V4 (Au d 54% and O p 40%) | C1 (O p 31%, Sb s 26% and O s 16%) | 0.0001, 0.0002, 0.0002 | 0.0000 | 0.0001 | 0.0002 | forbidden |
| 3.191 | V2 (Au d 39%, O p 35% and Tl s 11%) | C2 (O p 38%, Sb s 35% and O s 17%) | 0.0070, 0.0011, 0.0752 | 0.0059 | 0.0009 | 0.0630 | allowed |
| 3.287 | V5 (Au d 53% and O p 43%) | C1 (O p 31%, Sb s 26% and O s 16%) | 0.0010, 0.0000, 0.0033 | 0.0009 | 0.0000 | 0.0029 | weak |
| 3.335 | V3 (O p 50%, Tl s 23% and Au d 15%) | C2 (O p 38%, Sb s 35% and O s 17%) | 0.0197, 0.0068, 0.3526 | 0.0172 | 0.0059 | 0.3086 | allowed |
| 3.386 | V4 (Au d 54% and O p 40%) | C2 (O p 38%, Sb s 35% and O s 17%) | 0.0595, 0.0001, 0.0467 | 0.0528 | 0.0001 | 0.0415 | allowed |
| 3.402 | V6 (Au d 55% and O p 40%) | C1 (O p 31%, Sb s 26% and O s 16%) | 0.0008, 0.0000, 0.0011 | 0.0007 | 0.0000 | 0.0010 | forbidden |
| 3.549 | V7 (O p 60% and Au d 31%) | C1 (O p 31%, Sb s 26% and O s 16%) | 0.0005, 0.0000, 0.0003 | 0.0004 | 0.0000 | 0.0003 | forbidden |
| 3.584 | V8 (O p 50% and Au d 43%) | C1 (O p 31%, Sb s 26% and O s 16%) | 0.0000, 0.0002, 0.0001 | 0.0000 | 0.0002 | 0.0001 | forbidden |

At (-0.333, 0.333, 0.5):

| ΔE (eV) | From | To | r² along x, y, z (Å²) | f along x | f along y | f along z | Kind |
| --- | --- | --- | --- | --- | --- | --- | --- |
| 2.851 | V1 (Tl s 33%, O p 29% and Au d 27%) | C1 (O p 38%, Sb s 29% and O s 15%) | 0.0164, 0.0194, 0.0862 | 0.0123 | 0.0145 | 0.0645 | allowed |
| 2.895 | V1 (Tl s 33%, O p 29% and Au d 27%) | C2 (O p 38%, Sb s 28% and O s 14%) | 0.0154, 0.0099, 0.0259 | 0.0117 | 0.0075 | 0.0197 | weak |
| 3.300 | V2 (O p 48%, Tl s 25% and Au d 16%) | C1 (O p 38%, Sb s 29% and O s 15%) | 0.0486, 0.0127, 0.2098 | 0.0421 | 0.0110 | 0.1817 | allowed |
| 3.344 | V2 (O p 48%, Tl s 25% and Au d 16%) | C2 (O p 38%, Sb s 28% and O s 14%) | 0.0178, 0.0066, 0.1373 | 0.0156 | 0.0057 | 0.1206 | allowed |
| 3.549 | V3 (O p 53%, Au d 20% and Tl s 14%) | C1 (O p 38%, Sb s 29% and O s 15%) | 0.0187, 0.0095, 0.1584 | 0.0174 | 0.0088 | 0.1476 | allowed |
| 3.556 | V1 (Tl s 33%, O p 29% and Au d 27%) | C3 (O p 39%, Sb s 24% and O s 11%) | 0.1226, 0.0583, 0.0003 | 0.1144 | 0.0544 | 0.0003 | allowed |
| 3.593 | V3 (O p 53%, Au d 20% and Tl s 14%) | C2 (O p 38%, Sb s 28% and O s 14%) | 0.0579, 0.0111, 0.1042 | 0.0546 | 0.0105 | 0.0982 | allowed |
| 3.614 | V4 (Au d 57% and O p 40%) | C1 (O p 38%, Sb s 29% and O s 15%) | 0.0099, 0.0018, 0.0035 | 0.0094 | 0.0017 | 0.0034 | weak |
| 3.659 | V4 (Au d 57% and O p 40%) | C2 (O p 38%, Sb s 28% and O s 14%) | 0.0090, 0.0015, 0.0025 | 0.0086 | 0.0014 | 0.0024 | weak |
| 3.767 | V1 (Tl s 33%, O p 29% and Au d 27%) | C4 (O p 42%, Sb s 28% and O s 11%) | 0.1091, 0.1663, 0.0479 | 0.1079 | 0.1644 | 0.0473 | allowed |
| 3.792 | V5 (Au d 51% and O p 46%) | C1 (O p 38%, Sb s 29% and O s 15%) | 0.0001, 0.0070, 0.0033 | 0.0001 | 0.0070 | 0.0033 | weak |
| 3.837 | V5 (Au d 51% and O p 46%) | C2 (O p 38%, Sb s 28% and O s 14%) | 0.0034, 0.0063, 0.0016 | 0.0034 | 0.0063 | 0.0016 | weak |

The lowest transition, at Γ, goes from O p 39%, Tl s 34% and Au d 16% to O p 31%, Sb s 26% and O s 16%. It is weak, with f = 0.027 along z. The lowest allowed one at the points listed lies 0.369 eV higher, at (-0.333, 0.333, 0.5).

#### The spectrum

These are rows of VASP's imaginary part, every 0.1 eV and then every 0.5, on the 3×3×2 mesh, from just under the gap, before any shift.

```
  frequency dependent IMAGINARY DIELECTRIC FUNCTION (independent particle, no local field effects) density-density
     E(ev)      X         Y         Z
    2.200000    0.000004    0.000004    0.000006
    2.300000    0.000458    0.000383    0.000712
    2.400000    0.006602    0.005374    0.011191
    2.500000    0.013237    0.010395    0.025399
    2.600000    0.005999    0.007174    0.013660
    2.700000    0.015863    0.041175    0.040360
    2.800000    0.042542    0.098566    0.196920
    2.900000    0.088955    0.136062    0.401864
    3.000000    0.190890    0.280893    0.440097
    3.100000    0.232508    0.331009    0.323997
    3.200000    0.159405    0.228499    0.436819
    3.300000    0.186672    0.372296    0.809962
    3.400000    0.405335    0.659423    0.741846
    3.500000    0.528207    0.668313    0.756530
    3.600000    0.542887    0.463130    0.951008
    3.700000    0.884837    0.722204    0.765454
    3.800000    0.810639    1.323522    0.687233
    3.900000    0.695401    1.203020    0.495381
    4.000000    0.922385    1.329088    0.581396
    4.100000    1.712962    1.943820    0.700596
    4.200000    2.526343    2.282761    0.600107
    4.300000    2.709552    2.114367    0.855809
    4.400000    2.782435    1.890063    0.932459
    4.500000    3.733279    2.274843    0.903486
    4.600000    2.723740    2.036319    0.962251
    4.700000    2.327903    2.039477    0.922600
    4.800000    2.691287    2.275245    0.909843
    4.900000    3.054451    2.157832    1.085509
    5.000000    2.800943    2.371075    1.371419
    5.100000    2.806308    2.533116    1.634294
    5.200000    3.090906    2.525105    2.145810
    5.300000    2.714650    2.400308    2.572486
    5.400000    2.309841    2.231727    2.700857
    5.500000    2.231876    2.325222    2.848053
    5.600000    2.703704    2.341498    3.197508
    5.700000    2.565006    2.247933    3.286994
    5.800000    2.265306    2.330951    3.210007
    5.900000    2.247627    2.284702    3.381516
    6.000000    2.116878    2.055439    3.328489
    6.100000    1.841299    2.017048    3.245814
    6.200000    1.752151    1.805496    3.233303
    6.300000    1.741403    1.605572    3.023926
    6.400000    1.503256    1.606813    2.898184
    6.500000    1.421139    1.715745    2.940414
    6.600000    1.407730    1.771876    2.697137
    6.700000    1.379697    1.819209    2.709358
    6.800000    1.317369    1.793020    2.758451
    6.900000    1.329415    1.621086    2.564459
    7.000000    1.290258    1.366950    2.299491
    7.100000    1.326464    1.359201    2.412561
    7.200000    1.495459    1.592379    2.496690
    7.300000    1.595901    1.796769    2.424938
    7.400000    1.649986    2.036715    2.401896
    7.500000    1.848915    2.146673    2.203606
    7.600000    2.228063    2.386518    2.118729
    7.700000    2.181358    2.561859    2.040255
    7.800000    2.267842    2.589448    1.778956
    7.900000    2.618634    2.718976    1.767067
    8.000000    2.819905    2.777339    1.962441
    8.100000    3.031030    2.744945    1.968291
    8.200000    2.808377    2.722443    2.111631
    8.300000    2.501827    2.509257    2.069958
    8.400000    2.504096    2.503218    1.986561
    8.500000    2.554992    2.833281    1.944419
    8.600000    2.707361    3.039468    2.061795
    8.700000    3.107487    3.279962    2.393020
    8.800000    3.696644    3.688171    2.694667
    8.900000    3.970158    3.869293    3.139076
    9.000000    4.085766    3.952551    3.498743
    9.100000    4.022508    4.131922    3.655519
    9.200000    4.157947    4.276091    3.721080
    9.300000    4.289965    4.112487    3.810601
    9.400000    4.235405    4.017688    3.727168
    9.500000    4.035132    4.002097    3.527152
    9.600000    3.955427    4.033572    3.154983
    9.700000    4.044111    4.120611    3.009809
    9.800000    4.321053    4.393541    2.998801
    9.900000    4.262718    4.448447    2.942634
   10.000000    4.208261    4.385622    2.878342
   10.100000    4.324669    4.147338    2.904073
   10.200000    4.195963    4.027165    2.828886
   10.300000    3.919867    3.912935    2.738816
   10.400000    3.562168    3.607717    2.735331
   10.500000    3.052710    3.235359    2.771534
   10.600000    2.857459    2.934067    3.010760
   10.700000    2.690502    2.620654    3.332798
   10.800000    2.540603    2.484759    3.502947
   10.900000    2.464780    2.344027    3.343402
   11.000000    2.449344    2.268959    3.751140
   11.100000    2.310287    2.218404    3.913489
   11.200000    2.142796    2.136882    3.732668
   11.300000    2.129702    2.083202    3.468144
   11.400000    2.194180    2.029955    3.514315
   11.500000    2.195177    2.076548    3.549484
   11.600000    2.119202    2.173549    3.024752
   11.700000    2.073568    2.167385    2.549684
   11.800000    2.056436    2.073311    2.354096
   11.900000    2.068829    2.033258    2.215902
   12.000000    2.090236    2.053566    2.239340
   12.100000    2.051674    2.026922    2.277572
   12.200000    2.075657    2.046812    2.333599
   12.300000    2.094280    2.120829    2.412069
   12.400000    2.064886    2.158322    2.484274
   12.500000    2.034875    2.172543    2.505297
   13.000000    1.707595    1.782393    1.994492
   13.500000    1.622242    1.694344    1.771067
   14.000000    1.668186    1.621482    1.535102
   14.500000    1.686536    1.664882    1.531119
   15.000000    1.876425    1.855797    1.475606
   15.500000    1.612495    1.564732    1.440349
   16.000000    1.465814    1.473346    1.288695
   16.500000    1.329993    1.338542    1.240084
   17.000000    1.212590    1.181521    1.201459
   17.500000    1.140422    1.149658    1.214197
   18.000000    1.236324    1.231069    1.170766
   18.500000    1.263127    1.251509    1.332099
   19.000000    1.274486    1.275168    1.228413
   19.500000    1.301306    1.298202    1.274367
   20.000000    1.671258    1.731672    1.276055
   20.500000    1.781742    1.800534    1.385841
   21.000000    1.373976    1.381555    1.143011
   21.500000    1.353104    1.328379    1.317680
   22.000000    1.185946    1.171288    1.374302
   22.500000    1.237406    1.194231    1.306856
   23.000000    1.264782    1.228271    1.460054
   23.500000    0.910575    0.866084    1.420425
   24.000000    1.004959    0.994443    1.364876
```

Every transition under 30 eV was moved up by the 0.620 eV that brings the gap to HSE06's, with its dipole kept, and ε₁ was found again. That takes the mean static permittivity from 3.60 to 3.42, with principal values from 3.37 to 3.45.

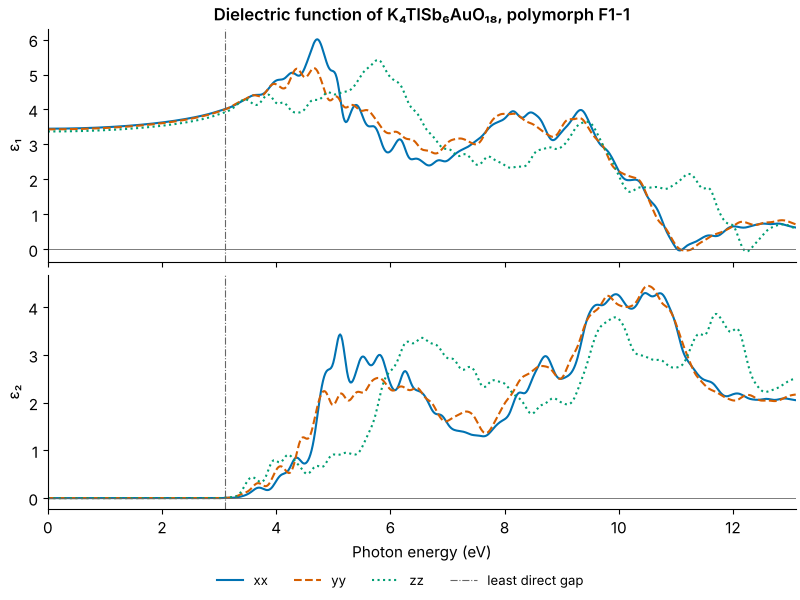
The real (top) and imaginary (bottom) diagonal parts of the dielectric tensor from independent transitions in r²SCAN+rVV10, moved up by 0.62 eV to HSE06's gap, smoothed by 0.05 eV.

The table gives the tensor that results, in the axes above, each value as a mean over 0.02 eV. The complex index is n + ik = √ε, the absorption coefficient is α = 4πk/λ, and the reflectance face on is |(√ε − 1)/(√ε + 1)|². In the table n, k and α are those of the mean of the tensor's diagonal, and R is the mean over its three principal polarisations.

| Energy (eV) | ε₁ xx | ε₁ yy | ε₁ zz | ε₁ xy | ε₁ xz | ε₁ yz | ε₂ xx | ε₂ yy | ε₂ zz | ε₂ xy | ε₂ xz | ε₂ yz | n | k | α (1/µm) | R (%) |
| --- | --- | --- | --- | --- | --- | --- | --- | --- | --- | --- | --- | --- | --- | --- | --- | --- |
| 0.0 | 3.45 | 3.43 | 3.37 | -0.01 | 0.01 | 0.00 | 0.00 | 0.00 | 0.00 | 0.00 | 0.00 | 0.00 | 1.849 | 0.000 | 0.00 | 8.9 |
| 0.5 | 3.46 | 3.44 | 3.38 | -0.01 | 0.01 | 0.00 | 0.00 | 0.00 | 0.00 | 0.00 | 0.00 | 0.00 | 1.851 | 0.000 | 0.00 | 8.9 |
| 1.0 | 3.49 | 3.47 | 3.41 | -0.01 | 0.01 | 0.00 | 0.00 | 0.00 | 0.00 | 0.00 | 0.00 | 0.00 | 1.859 | 0.000 | 0.00 | 9.0 |
| 1.5 | 3.55 | 3.52 | 3.46 | -0.01 | 0.01 | 0.00 | 0.00 | 0.00 | 0.00 | 0.00 | 0.00 | 0.00 | 1.873 | 0.000 | 0.00 | 9.2 |
| 2.0 | 3.63 | 3.61 | 3.53 | -0.01 | 0.01 | 0.00 | 0.00 | 0.00 | 0.00 | 0.00 | 0.00 | 0.00 | 1.895 | 0.000 | 0.00 | 9.6 |
| 2.2 | 3.67 | 3.65 | 3.58 | -0.01 | 0.01 | 0.00 | 0.00 | 0.00 | 0.00 | 0.00 | 0.00 | 0.00 | 1.906 | 0.000 | 0.00 | 9.7 |
| 2.3 | 3.70 | 3.68 | 3.60 | -0.01 | 0.01 | 0.00 | 0.00 | 0.00 | 0.00 | 0.00 | 0.00 | 0.00 | 1.913 | 0.000 | 0.00 | 9.8 |
| 2.4 | 3.72 | 3.70 | 3.63 | -0.01 | 0.01 | 0.00 | 0.00 | 0.00 | 0.00 | 0.00 | 0.00 | 0.00 | 1.920 | 0.000 | 0.00 | 9.9 |
| 2.5 | 3.75 | 3.73 | 3.65 | -0.01 | 0.01 | 0.00 | 0.00 | 0.00 | 0.00 | 0.00 | 0.00 | 0.00 | 1.927 | 0.000 | 0.00 | 10.0 |
| 2.6 | 3.79 | 3.77 | 3.69 | -0.01 | 0.01 | 0.00 | 0.00 | 0.00 | 0.00 | 0.00 | 0.00 | 0.00 | 1.935 | 0.000 | 0.00 | 10.2 |
| 2.7 | 3.82 | 3.80 | 3.72 | -0.01 | 0.02 | 0.00 | 0.00 | 0.00 | 0.00 | 0.00 | 0.00 | 0.00 | 1.945 | 0.000 | 0.00 | 10.3 |
| 2.8 | 3.86 | 3.84 | 3.76 | -0.02 | 0.02 | -0.01 | 0.00 | 0.00 | 0.00 | 0.00 | 0.00 | 0.00 | 1.955 | 0.000 | 0.00 | 10.4 |
| 2.9 | 3.91 | 3.89 | 3.81 | -0.02 | 0.02 | -0.01 | 0.00 | 0.00 | 0.00 | 0.00 | 0.00 | 0.00 | 1.967 | 0.000 | 0.00 | 10.6 |
| 3.0 | 3.96 | 3.94 | 3.87 | -0.02 | 0.03 | -0.01 | 0.00 | 0.00 | 0.00 | 0.00 | 0.00 | 0.00 | 1.981 | 0.000 | 0.00 | 10.8 |
| 3.1 | 4.01 | 4.00 | 3.92 | -0.02 | 0.02 | -0.01 | 0.00 | 0.00 | 0.00 | 0.00 | 0.00 | 0.00 | 1.993 | 0.000 | 0.00 | 11.0 |
| 3.2 | 4.06 | 4.07 | 3.98 | -0.02 | 0.02 | -0.02 | 0.01 | 0.01 | 0.01 | -0.01 | 0.00 | -0.01 | 2.010 | 0.002 | 0.07 | 11.3 |
| 3.3 | 4.15 | 4.17 | 4.11 | -0.03 | 0.04 | -0.03 | 0.01 | 0.03 | 0.03 | -0.02 | 0.01 | -0.02 | 2.035 | 0.006 | 0.19 | 11.6 |
| 3.4 | 4.24 | 4.25 | 4.28 | -0.02 | 0.04 | -0.03 | 0.04 | 0.09 | 0.14 | -0.04 | 0.04 | -0.05 | 2.063 | 0.022 | 0.75 | 12.0 |
| 3.5 | 4.33 | 4.33 | 4.29 | 0.02 | -0.02 | 0.01 | 0.08 | 0.13 | 0.39 | -0.03 | 0.07 | -0.06 | 2.078 | 0.048 | 1.69 | 12.3 |
| 3.6 | 4.42 | 4.43 | 4.13 | 0.02 | -0.04 | 0.00 | 0.17 | 0.25 | 0.46 | 0.03 | 0.00 | -0.04 | 2.082 | 0.070 | 2.57 | 12.4 |
| 3.7 | 4.41 | 4.36 | 4.13 | -0.04 | 0.00 | 0.02 | 0.24 | 0.34 | 0.33 | 0.02 | -0.02 | -0.08 | 2.075 | 0.073 | 2.74 | 12.3 |
| 3.8 | 4.46 | 4.43 | 4.39 | -0.02 | 0.00 | 0.06 | 0.17 | 0.22 | 0.35 | 0.01 | -0.01 | -0.04 | 2.105 | 0.059 | 2.29 | 12.7 |
| 3.9 | 4.67 | 4.70 | 4.44 | -0.02 | 0.01 | 0.08 | 0.17 | 0.32 | 0.75 | 0.05 | -0.04 | 0.01 | 2.148 | 0.096 | 3.78 | 13.4 |
| 4.0 | 4.85 | 4.74 | 4.13 | -0.15 | 0.05 | -0.02 | 0.36 | 0.62 | 0.80 | 0.10 | -0.03 | 0.06 | 2.143 | 0.139 | 5.64 | 13.4 |
| 4.1 | 4.84 | 4.59 | 4.23 | -0.25 | 0.10 | -0.04 | 0.52 | 0.70 | 0.72 | -0.09 | -0.05 | -0.05 | 2.139 | 0.151 | 6.27 | 13.4 |
| 4.2 | 4.96 | 4.64 | 4.10 | -0.13 | 0.19 | 0.00 | 0.52 | 0.50 | 0.97 | -0.19 | 0.08 | -0.04 | 2.143 | 0.154 | 6.57 | 13.5 |
| 4.3 | 5.09 | 5.11 | 3.90 | -0.13 | 0.05 | -0.04 | 0.82 | 0.60 | 0.81 | -0.23 | 0.21 | -0.05 | 2.175 | 0.170 | 7.43 | 13.9 |
| 4.4 | 4.90 | 5.19 | 3.91 | 0.04 | -0.08 | -0.02 | 0.85 | 1.20 | 0.70 | -0.41 | 0.16 | -0.18 | 2.171 | 0.211 | 9.43 | 14.0 |
| 4.5 | 5.17 | 4.82 | 3.98 | 0.34 | -0.15 | 0.15 | 0.68 | 1.28 | 0.50 | -0.24 | 0.04 | -0.17 | 2.166 | 0.189 | 8.63 | 13.9 |
| 4.6 | 5.63 | 5.13 | 4.27 | 0.23 | -0.05 | 0.19 | 0.86 | 1.24 | 0.53 | 0.08 | -0.09 | -0.04 | 2.246 | 0.196 | 9.12 | 15.0 |
| 4.7 | 6.10 | 5.21 | 4.27 | -0.09 | 0.07 | 0.13 | 1.50 | 1.84 | 0.72 | -0.02 | -0.04 | 0.02 | 2.297 | 0.294 | 14.00 | 16.1 |
| 4.8 | 5.82 | 4.80 | 4.32 | 0.07 | 0.10 | 0.08 | 2.42 | 2.26 | 0.61 | -0.40 | 0.02 | -0.02 | 2.265 | 0.389 | 18.93 | 16.3 |
| 4.9 | 5.21 | 4.24 | 4.54 | 0.56 | 0.09 | 0.22 | 2.75 | 2.21 | 0.80 | -0.36 | 0.12 | -0.05 | 2.203 | 0.436 | 21.65 | 15.9 |
| 5.0 | 5.13 | 4.33 | 4.42 | 0.85 | -0.02 | 0.21 | 2.67 | 1.83 | 0.94 | 0.28 | 0.16 | 0.18 | 2.190 | 0.414 | 20.99 | 15.3 |
| 5.1 | 4.70 | 4.36 | 4.46 | 0.17 | -0.12 | 0.02 | 3.65 | 2.24 | 0.89 | 0.82 | 0.11 | 0.17 | 2.185 | 0.517 | 26.72 | 16.4 |
| 5.2 | 3.42 | 3.98 | 4.51 | -0.27 | -0.11 | -0.02 | 2.96 | 2.11 | 0.96 | 0.31 | -0.03 | 0.07 | 2.052 | 0.491 | 25.86 | 14.8 |
| 5.3 | 3.93 | 4.16 | 4.54 | -0.07 | 0.01 | 0.04 | 2.31 | 2.02 | 0.93 | 0.11 | -0.04 | 0.01 | 2.095 | 0.419 | 22.48 | 14.4 |
| 5.4 | 4.21 | 4.07 | 4.73 | 0.00 | 0.05 | 0.08 | 2.63 | 2.25 | 0.90 | 0.18 | 0.02 | 0.07 | 2.131 | 0.452 | 24.75 | 15.2 |
| 5.5 | 3.88 | 3.92 | 5.03 | -0.10 | 0.04 | 0.02 | 3.05 | 2.19 | 1.04 | 0.22 | 0.09 | 0.09 | 2.125 | 0.492 | 27.45 | 15.6 |
| 5.6 | 3.47 | 4.03 | 5.18 | -0.13 | -0.03 | 0.02 | 2.83 | 2.30 | 1.32 | 0.15 | 0.12 | 0.04 | 2.118 | 0.508 | 28.83 | 15.7 |
| 5.7 | 3.57 | 3.80 | 5.32 | -0.18 | -0.05 | 0.05 | 2.76 | 2.49 | 1.55 | 0.13 | 0.09 | 0.06 | 2.125 | 0.534 | 30.83 | 15.9 |
| 5.8 | 3.31 | 3.59 | 5.47 | -0.18 | -0.09 | 0.00 | 3.09 | 2.54 | 2.05 | 0.04 | 0.10 | 0.08 | 2.120 | 0.604 | 35.53 | 16.5 |
| 5.9 | 2.77 | 3.35 | 5.17 | -0.15 | -0.14 | 0.02 | 2.81 | 2.43 | 2.54 | -0.01 | 0.07 | 0.03 | 2.042 | 0.635 | 37.97 | 15.7 |
| 6.0 | 2.77 | 3.30 | 4.90 | -0.09 | -0.18 | 0.02 | 2.37 | 2.25 | 2.66 | -0.01 | -0.03 | 0.07 | 2.006 | 0.605 | 36.76 | 14.7 |
| 6.1 | 3.06 | 3.40 | 4.81 | -0.15 | -0.05 | -0.02 | 2.20 | 2.27 | 2.79 | 0.04 | -0.15 | 0.04 | 2.028 | 0.597 | 36.89 | 14.8 |
| 6.2 | 3.21 | 3.24 | 4.68 | -0.20 | 0.11 | 0.02 | 2.60 | 2.37 | 3.13 | -0.11 | -0.01 | -0.03 | 2.038 | 0.662 | 41.61 | 15.6 |
| 6.3 | 2.61 | 3.14 | 4.21 | -0.01 | 0.00 | 0.14 | 2.67 | 2.26 | 3.32 | -0.18 | 0.10 | 0.02 | 1.953 | 0.704 | 44.98 | 15.2 |
| 6.4 | 2.59 | 3.16 | 3.99 | 0.08 | -0.01 | 0.08 | 2.27 | 2.28 | 3.21 | -0.04 | 0.10 | 0.14 | 1.923 | 0.672 | 43.60 | 14.4 |
| 6.5 | 2.59 | 2.92 | 3.84 | 0.00 | -0.11 | 0.03 | 2.25 | 2.33 | 3.35 | 0.09 | 0.17 | 0.10 | 1.898 | 0.696 | 45.86 | 14.4 |
| 6.6 | 2.45 | 2.82 | 3.49 | -0.17 | -0.24 | 0.08 | 2.17 | 2.10 | 3.36 | 0.00 | 0.06 | 0.16 | 1.843 | 0.690 | 46.14 | 13.7 |
| 6.7 | 2.37 | 2.81 | 3.31 | -0.08 | -0.19 | -0.08 | 1.90 | 2.05 | 3.23 | -0.17 | -0.10 | 0.25 | 1.808 | 0.662 | 44.94 | 13.0 |
| 6.8 | 2.54 | 2.71 | 3.13 | 0.10 | -0.05 | -0.19 | 1.74 | 1.85 | 3.24 | -0.10 | -0.09 | 0.07 | 1.788 | 0.636 | 43.82 | 12.4 |
| 6.9 | 2.54 | 2.85 | 2.89 | 0.07 | -0.07 | -0.06 | 1.77 | 1.63 | 3.08 | 0.03 | 0.00 | -0.02 | 1.770 | 0.611 | 42.71 | 12.0 |
| 7.0 | 2.51 | 3.06 | 2.88 | 0.03 | -0.11 | -0.05 | 1.55 | 1.60 | 2.90 | 0.05 | -0.02 | 0.04 | 1.772 | 0.569 | 40.34 | 11.6 |
| 7.1 | 2.68 | 3.14 | 2.79 | -0.03 | -0.15 | -0.07 | 1.43 | 1.70 | 2.96 | 0.06 | -0.06 | -0.03 | 1.788 | 0.567 | 40.82 | 11.8 |
| 7.2 | 2.81 | 3.18 | 2.62 | -0.03 | -0.12 | 0.08 | 1.41 | 1.74 | 2.73 | 0.05 | -0.14 | -0.08 | 1.781 | 0.551 | 40.20 | 11.6 |
| 7.3 | 2.88 | 3.15 | 2.77 | -0.08 | -0.06 | 0.16 | 1.39 | 1.82 | 2.68 | 0.06 | -0.14 | 0.11 | 1.798 | 0.547 | 40.45 | 11.7 |
| 7.4 | 2.97 | 3.06 | 2.62 | -0.12 | -0.03 | 0.03 | 1.33 | 1.80 | 2.78 | 0.02 | -0.17 | 0.24 | 1.786 | 0.552 | 41.38 | 11.7 |
| 7.5 | 3.11 | 2.97 | 2.39 | -0.14 | 0.06 | -0.12 | 1.32 | 1.66 | 2.63 | -0.04 | -0.17 | 0.21 | 1.762 | 0.531 | 40.34 | 11.4 |
| 7.6 | 3.22 | 3.12 | 2.46 | -0.10 | 0.11 | -0.18 | 1.29 | 1.40 | 2.31 | -0.09 | -0.08 | 0.12 | 1.775 | 0.470 | 36.19 | 10.8 |
| 7.7 | 3.43 | 3.46 | 2.70 | -0.05 | 0.08 | -0.18 | 1.31 | 1.34 | 2.36 | -0.10 | -0.01 | 0.02 | 1.844 | 0.453 | 35.32 | 11.5 |
| 7.8 | 3.58 | 3.74 | 2.58 | -0.02 | 0.00 | -0.10 | 1.46 | 1.54 | 2.50 | -0.10 | 0.00 | -0.04 | 1.881 | 0.487 | 38.47 | 12.4 |
| 7.9 | 3.65 | 3.85 | 2.50 | 0.00 | 0.02 | -0.05 | 1.58 | 1.76 | 2.43 | -0.09 | -0.07 | 0.02 | 1.895 | 0.508 | 40.65 | 12.7 |
| 8.0 | 3.72 | 3.89 | 2.41 | 0.03 | 0.06 | -0.11 | 1.65 | 2.00 | 2.43 | -0.07 | -0.05 | 0.08 | 1.903 | 0.532 | 43.12 | 13.1 |
| 8.1 | 3.94 | 3.86 | 2.31 | 0.02 | 0.09 | -0.20 | 1.77 | 2.12 | 2.25 | -0.03 | -0.01 | -0.01 | 1.912 | 0.536 | 43.99 | 13.2 |
| 8.2 | 3.94 | 3.89 | 2.37 | 0.00 | 0.05 | -0.14 | 2.18 | 2.34 | 2.13 | -0.06 | 0.05 | -0.13 | 1.931 | 0.574 | 47.73 | 13.6 |
| 8.3 | 3.70 | 3.76 | 2.36 | 0.05 | 0.00 | -0.03 | 2.21 | 2.54 | 2.06 | -0.03 | 0.02 | -0.13 | 1.905 | 0.596 | 50.15 | 13.4 |
| 8.4 | 3.90 | 3.63 | 2.39 | 0.02 | 0.02 | 0.01 | 2.21 | 2.58 | 1.83 | 0.02 | 0.00 | -0.10 | 1.909 | 0.578 | 49.25 | 13.2 |
| 8.5 | 3.91 | 3.58 | 2.71 | -0.03 | 0.02 | 0.04 | 2.57 | 2.68 | 1.74 | 0.00 | 0.05 | -0.06 | 1.940 | 0.600 | 51.67 | 13.7 |
| 8.6 | 3.79 | 3.46 | 2.86 | -0.03 | -0.06 | 0.07 | 2.77 | 2.77 | 1.94 | -0.01 | 0.02 | -0.02 | 1.945 | 0.641 | 55.91 | 14.3 |
| 8.7 | 3.51 | 3.33 | 2.87 | -0.04 | 0.01 | 0.06 | 3.03 | 2.76 | 1.96 | -0.03 | -0.05 | 0.07 | 1.920 | 0.672 | 59.29 | 14.4 |
| 8.8 | 3.11 | 3.23 | 2.94 | -0.03 | 0.03 | -0.04 | 2.87 | 2.74 | 2.09 | -0.06 | 0.05 | 0.09 | 1.886 | 0.680 | 60.64 | 14.2 |
| 8.9 | 3.14 | 3.21 | 2.85 | -0.01 | -0.04 | -0.07 | 2.54 | 2.55 | 2.09 | -0.05 | 0.04 | 0.02 | 1.865 | 0.642 | 57.89 | 13.4 |
| 9.0 | 3.38 | 3.50 | 2.92 | 0.00 | -0.07 | -0.02 | 2.49 | 2.46 | 1.99 | -0.06 | 0.00 | 0.03 | 1.906 | 0.607 | 55.41 | 13.5 |
| 9.1 | 3.53 | 3.74 | 3.08 | 0.04 | -0.05 | -0.07 | 2.55 | 2.76 | 1.95 | -0.02 | -0.04 | 0.07 | 1.957 | 0.618 | 56.99 | 14.2 |
| 9.2 | 3.76 | 3.70 | 3.37 | -0.01 | -0.04 | -0.13 | 2.66 | 3.01 | 2.02 | 0.05 | -0.06 | -0.01 | 2.005 | 0.639 | 59.58 | 15.0 |
| 9.3 | 4.01 | 3.78 | 3.59 | -0.15 | 0.02 | -0.06 | 3.01 | 3.22 | 2.33 | 0.01 | -0.07 | -0.05 | 2.066 | 0.690 | 65.03 | 16.3 |
| 9.4 | 3.94 | 3.68 | 3.64 | -0.11 | 0.04 | -0.07 | 3.60 | 3.64 | 2.64 | -0.19 | -0.01 | -0.02 | 2.091 | 0.787 | 74.98 | 17.8 |
| 9.5 | 3.57 | 3.38 | 3.65 | 0.05 | 0.01 | -0.09 | 3.93 | 3.85 | 3.04 | -0.12 | 0.00 | -0.04 | 2.071 | 0.870 | 83.78 | 18.7 |
| 9.6 | 3.19 | 3.15 | 3.40 | -0.02 | 0.01 | -0.06 | 4.08 | 3.93 | 3.44 | -0.05 | 0.02 | -0.09 | 2.032 | 0.939 | 91.36 | 19.3 |
| 9.7 | 2.94 | 3.05 | 3.05 | -0.09 | -0.04 | -0.06 | 4.02 | 4.07 | 3.63 | -0.12 | 0.03 | -0.07 | 1.993 | 0.980 | 96.34 | 19.6 |
| 9.8 | 2.85 | 2.68 | 2.77 | 0.01 | -0.07 | -0.05 | 4.12 | 4.29 | 3.70 | -0.30 | -0.03 | -0.15 | 1.957 | 1.032 | 102.48 | 20.2 |
| 9.9 | 2.58 | 2.34 | 2.48 | 0.23 | -0.03 | 0.09 | 4.27 | 4.14 | 3.80 | -0.19 | -0.05 | -0.14 | 1.900 | 1.071 | 107.45 | 20.5 |
| 10.0 | 2.22 | 2.23 | 2.10 | 0.17 | -0.05 | 0.12 | 4.28 | 4.04 | 3.77 | -0.03 | -0.08 | -0.02 | 1.840 | 1.095 | 111.01 | 20.6 |
| 10.1 | 1.98 | 2.14 | 1.77 | 0.16 | 0.05 | 0.06 | 4.08 | 4.01 | 3.59 | -0.06 | -0.13 | 0.05 | 1.778 | 1.095 | 112.04 | 20.2 |
| 10.2 | 1.97 | 2.09 | 1.60 | 0.17 | 0.08 | -0.02 | 3.95 | 4.01 | 3.22 | 0.06 | -0.03 | 0.06 | 1.741 | 1.070 | 110.67 | 19.6 |
| 10.3 | 2.01 | 2.04 | 1.74 | 0.04 | 0.06 | -0.08 | 4.00 | 4.08 | 3.01 | 0.06 | -0.02 | -0.03 | 1.747 | 1.058 | 110.41 | 19.3 |
| 10.4 | 1.89 | 1.93 | 1.78 | 0.02 | 0.06 | 0.01 | 4.27 | 4.34 | 3.00 | -0.01 | 0.00 | -0.08 | 1.755 | 1.101 | 116.09 | 20.1 |
| 10.5 | 1.47 | 1.51 | 1.76 | 0.06 | 0.03 | 0.04 | 4.30 | 4.47 | 2.95 | -0.06 | 0.02 | -0.01 | 1.703 | 1.148 | 122.17 | 20.9 |
| 10.6 | 1.32 | 1.14 | 1.77 | 0.10 | 0.01 | -0.04 | 4.20 | 4.42 | 2.89 | -0.03 | 0.00 | 0.02 | 1.658 | 1.157 | 124.30 | 21.0 |
| 10.7 | 1.09 | 0.78 | 1.79 | 0.12 | 0.05 | -0.06 | 4.31 | 4.20 | 2.91 | -0.01 | -0.03 | -0.09 | 1.615 | 1.178 | 127.81 | 21.5 |
| 10.8 | 0.63 | 0.67 | 1.71 | 0.13 | 0.08 | 0.05 | 4.25 | 4.03 | 2.86 | 0.06 | 0.05 | -0.10 | 1.558 | 1.192 | 130.47 | 21.8 |
| 10.9 | 0.32 | 0.39 | 1.77 | 0.03 | 0.00 | 0.07 | 3.96 | 3.95 | 2.74 | 0.07 | 0.06 | -0.06 | 1.495 | 1.187 | 131.12 | 22.0 |
| 11.0 | 0.02 | 0.10 | 1.88 | 0.06 | -0.02 | 0.11 | 3.67 | 3.68 | 2.74 | -0.01 | 0.04 | -0.01 | 1.430 | 1.175 | 130.96 | 22.3 |
| 11.1 | -0.05 | -0.03 | 2.01 | 0.12 | -0.03 | 0.07 | 3.13 | 3.30 | 2.76 | 0.05 | 0.01 | 0.04 | 1.373 | 1.115 | 125.46 | 21.7 |
| 11.2 | 0.13 | -0.04 | 2.18 | 0.04 | 0.00 | 0.05 | 2.88 | 2.99 | 2.96 | 0.09 | 0.00 | 0.02 | 1.378 | 1.068 | 121.28 | 20.8 |
| 11.3 | 0.18 | 0.01 | 2.13 | 0.04 | -0.01 | 0.08 | 2.73 | 2.68 | 3.28 | 0.04 | 0.01 | 0.05 | 1.373 | 1.055 | 120.81 | 20.4 |
| 11.4 | 0.26 | 0.17 | 1.84 | 0.06 | -0.01 | 0.02 | 2.56 | 2.51 | 3.49 | 0.06 | -0.01 | 0.11 | 1.362 | 1.047 | 120.97 | 19.7 |
| 11.5 | 0.37 | 0.25 | 1.70 | 0.03 | 0.01 | -0.02 | 2.47 | 2.37 | 3.36 | 0.07 | 0.00 | 0.09 | 1.344 | 1.016 | 118.47 | 18.6 |
| 11.6 | 0.41 | 0.37 | 1.81 | 0.02 | 0.02 | -0.05 | 2.45 | 2.27 | 3.65 | 0.07 | 0.02 | 0.09 | 1.376 | 1.014 | 119.21 | 18.4 |
| 11.7 | 0.36 | 0.44 | 1.30 | -0.01 | -0.02 | -0.10 | 2.35 | 2.23 | 3.92 | 0.07 | 0.05 | 0.03 | 1.345 | 1.054 | 124.98 | 18.9 |
| 11.8 | 0.44 | 0.49 | 0.93 | -0.01 | -0.04 | -0.04 | 2.17 | 2.15 | 3.75 | 0.02 | 0.00 | -0.01 | 1.300 | 1.035 | 123.77 | 18.2 |
| 11.9 | 0.60 | 0.57 | 0.71 | 0.03 | -0.01 | -0.04 | 2.12 | 2.09 | 3.52 | 0.04 | 0.02 | 0.04 | 1.280 | 1.007 | 121.42 | 17.4 |
| 12.0 | 0.67 | 0.66 | 0.75 | 0.01 | -0.07 | -0.09 | 2.18 | 2.04 | 3.48 | 0.08 | 0.03 | 0.00 | 1.295 | 0.992 | 120.68 | 16.9 |
| 12.1 | 0.64 | 0.78 | 0.32 | -0.05 | -0.05 | -0.07 | 2.20 | 2.06 | 3.60 | 0.07 | -0.04 | -0.03 | 1.277 | 1.026 | 125.79 | 17.7 |
| 12.2 | 0.61 | 0.79 | -0.09 | -0.05 | -0.03 | -0.07 | 2.14 | 2.16 | 3.13 | 0.01 | -0.02 | -0.04 | 1.215 | 1.019 | 125.97 | 18.1 |
| 12.3 | 0.66 | 0.72 | -0.02 | -0.02 | -0.03 | -0.04 | 2.07 | 2.17 | 2.62 | 0.00 | -0.05 | -0.08 | 1.180 | 0.969 | 120.75 | 17.2 |
| 12.4 | 0.70 | 0.68 | 0.19 | 0.00 | 0.01 | 0.01 | 2.06 | 2.09 | 2.39 | 0.00 | -0.05 | -0.08 | 1.177 | 0.927 | 116.52 | 16.0 |
| 12.5 | 0.74 | 0.75 | 0.35 | 0.01 | 0.00 | 0.03 | 2.06 | 2.03 | 2.24 | 0.02 | -0.01 | -0.03 | 1.186 | 0.890 | 112.78 | 14.9 |
| 12.6 | 0.73 | 0.77 | 0.56 | -0.02 | -0.01 | 0.00 | 2.09 | 2.05 | 2.22 | 0.02 | -0.03 | -0.03 | 1.208 | 0.879 | 112.24 | 14.5 |
| 12.7 | 0.72 | 0.78 | 0.64 | -0.02 | 0.01 | 0.02 | 2.05 | 2.03 | 2.27 | -0.02 | -0.03 | -0.04 | 1.215 | 0.872 | 112.23 | 14.2 |
| 12.8 | 0.75 | 0.83 | 0.71 | 0.03 | 0.01 | 0.00 | 2.07 | 2.04 | 2.32 | -0.01 | -0.02 | -0.02 | 1.232 | 0.870 | 112.81 | 14.1 |
| 12.9 | 0.71 | 0.84 | 0.72 | 0.01 | 0.03 | 0.02 | 2.10 | 2.11 | 2.39 | 0.02 | -0.01 | -0.06 | 1.241 | 0.886 | 115.83 | 14.5 |
| 13.0 | 0.66 | 0.78 | 0.67 | 0.00 | -0.01 | 0.07 | 2.07 | 2.15 | 2.48 | 0.00 | 0.02 | -0.02 | 1.234 | 0.905 | 119.29 | 15.0 |
| 13.1 | 0.62 | 0.70 | 0.58 | 0.02 | -0.01 | 0.04 | 2.05 | 2.17 | 2.50 | 0.01 | -0.01 | 0.04 | 1.216 | 0.922 | 122.37 | 15.5 |
| 13.5 | 0.51 | 0.52 | 0.09 | 0.01 | 0.00 | -0.01 | 1.81 | 1.88 | 2.22 | 0.01 | -0.04 | 0.00 | 1.092 | 0.904 | 123.64 | 15.9 |
| 14.0 | 0.72 | 0.69 | 0.37 | -0.01 | 0.04 | 0.01 | 1.61 | 1.71 | 1.82 | 0.01 | -0.04 | -0.03 | 1.096 | 0.781 | 110.86 | 12.5 |
| 14.5 | 0.86 | 0.74 | 0.41 | -0.03 | -0.02 | 0.01 | 1.64 | 1.64 | 1.59 | 0.01 | 0.00 | 0.03 | 1.102 | 0.736 | 108.19 | 11.3 |
| 15.0 | 0.83 | 0.82 | 0.47 | -0.01 | 0.03 | -0.01 | 1.68 | 1.60 | 1.58 | -0.03 | -0.01 | -0.02 | 1.112 | 0.728 | 110.75 | 11.0 |
| 15.5 | 0.77 | 0.74 | 0.57 | 0.00 | 0.01 | 0.03 | 1.87 | 1.85 | 1.44 | -0.01 | 0.02 | -0.03 | 1.128 | 0.762 | 119.68 | 11.7 |
| 16.0 | 0.51 | 0.51 | 0.56 | 0.00 | 0.01 | 0.02 | 1.64 | 1.60 | 1.44 | 0.03 | -0.03 | 0.00 | 1.043 | 0.748 | 121.32 | 11.9 |
| 16.5 | 0.50 | 0.55 | 0.46 | -0.01 | -0.01 | -0.01 | 1.50 | 1.48 | 1.40 | -0.04 | 0.02 | 0.04 | 1.012 | 0.722 | 120.74 | 11.4 |
| 17.0 | 0.47 | 0.50 | 0.54 | 0.01 | -0.01 | -0.03 | 1.38 | 1.38 | 1.28 | 0.02 | 0.00 | 0.00 | 0.985 | 0.683 | 117.61 | 10.6 |
| 17.5 | 0.56 | 0.54 | 0.59 | -0.01 | 0.01 | 0.00 | 1.21 | 1.20 | 1.23 | 0.01 | 0.00 | 0.00 | 0.975 | 0.623 | 110.49 | 9.1 |
| 18.0 | 0.64 | 0.68 | 0.68 | -0.01 | -0.01 | -0.04 | 1.11 | 1.15 | 1.22 | 0.02 | 0.02 | -0.01 | 1.000 | 0.580 | 105.77 | 7.8 |
| 18.5 | 0.75 | 0.76 | 0.70 | -0.01 | 0.00 | -0.02 | 1.26 | 1.20 | 1.14 | -0.01 | 0.01 | 0.00 | 1.036 | 0.580 | 108.76 | 7.5 |
| 19.0 | 0.73 | 0.75 | 0.75 | 0.00 | 0.00 | -0.01 | 1.27 | 1.25 | 1.32 | 0.00 | -0.02 | -0.04 | 1.055 | 0.607 | 116.95 | 8.1 |
| 19.5 | 0.78 | 0.81 | 0.65 | 0.01 | 0.01 | -0.01 | 1.22 | 1.25 | 1.21 | -0.01 | 0.00 | -0.03 | 1.044 | 0.587 | 116.05 | 7.7 |
| 20.0 | 0.80 | 0.76 | 0.72 | 0.01 | 0.00 | 0.02 | 1.27 | 1.30 | 1.22 | 0.02 | 0.03 | 0.00 | 1.055 | 0.596 | 120.91 | 7.8 |
| 20.5 | 0.94 | 0.91 | 0.66 | -0.02 | -0.01 | 0.01 | 1.51 | 1.66 | 1.29 | 0.04 | -0.02 | 0.02 | 1.128 | 0.660 | 137.05 | 9.2 |
| 21.0 | 0.55 | 0.50 | 0.60 | -0.03 | 0.02 | -0.01 | 1.73 | 1.79 | 1.36 | 0.01 | 0.01 | 0.00 | 1.065 | 0.764 | 162.51 | 12.1 |
| 21.5 | 0.12 | 0.10 | 0.42 | 0.01 | 0.00 | -0.01 | 1.48 | 1.46 | 1.21 | -0.03 | 0.00 | 0.03 | 0.899 | 0.770 | 167.74 | 14.4 |
| 22.0 | 0.19 | 0.13 | 0.64 | -0.03 | -0.02 | 0.00 | 1.35 | 1.39 | 1.26 | 0.00 | 0.00 | -0.03 | 0.921 | 0.725 | 161.69 | 13.0 |
| 22.5 | 0.17 | 0.17 | 0.40 | -0.01 | -0.02 | -0.03 | 1.15 | 1.12 | 1.45 | -0.04 | 0.02 | 0.00 | 0.870 | 0.714 | 162.72 | 13.4 |
| 23.0 | 0.19 | 0.16 | 0.47 | -0.01 | -0.01 | 0.01 | 1.21 | 1.17 | 1.17 | -0.06 | 0.01 | -0.02 | 0.862 | 0.686 | 159.84 | 12.6 |
| 23.5 | 0.09 | 0.07 | 0.26 | 0.03 | -0.04 | 0.02 | 1.24 | 1.21 | 1.53 | 0.01 | -0.01 | -0.03 | 0.859 | 0.772 | 183.89 | 15.4 |
| 24.0 | -0.04 | -0.01 | 0.21 | -0.01 | 0.01 | 0.05 | 0.91 | 0.84 | 1.39 | 0.04 | -0.07 | -0.02 | 0.742 | 0.705 | 171.50 | 16.8 |
| 24.5 | 0.12 | 0.17 | -0.09 | 0.00 | 0.05 | -0.01 | 0.96 | 0.92 | 1.39 | 0.00 | 0.00 | 0.01 | 0.761 | 0.717 | 177.99 | 15.6 |
| 25.0 | -0.10 | -0.06 | -0.48 | 0.00 | 0.01 | 0.02 | 0.99 | 1.02 | 1.05 | -0.01 | 0.03 | 0.01 | 0.644 | 0.793 | 201.01 | 22.8 |

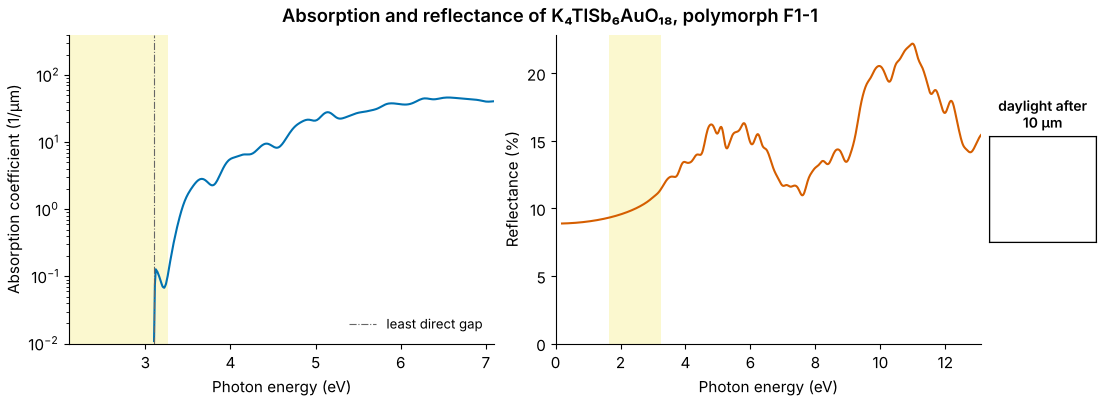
The absorption coefficient of the mean permittivity (left), and the reflectance face on as a mean over polarisations, smoothed by 0.05 eV (middle), moved up by 0.62 eV to HSE06's gap. Yellow marks the visible range. The square is the colour of daylight after 10 µm of the crystal, with no loss to reflection.

Daylight that has passed 10 µm of the crystal has the CIELAB coordinates L* 100, a* 0, b* 0, which is colourless. With no shift it has L* 98, a* -22, b* 80, which is yellow. Daylight and the eye are the CIE's standards, D65 and the observer of 1931. Excitons, which are left out, absorb below the gap, and so could colour it.

These are the most prominent peaks of the mean ε₂ between bands below 13 eV, after smoothing by 0.1 eV. The shares are those of the transitions within 0.25 eV of each, by the shells on which they start and end.

| Energy (eV) | ε₂ | Largest shares |
| --- | --- | --- |
| 6.30 | 2.67 | O p → O p 30% and O p → Sb s 20% |
| 9.90 | 4.03 | O p → O p 19%, O p → Sb p 17% and O p → K d 10% |

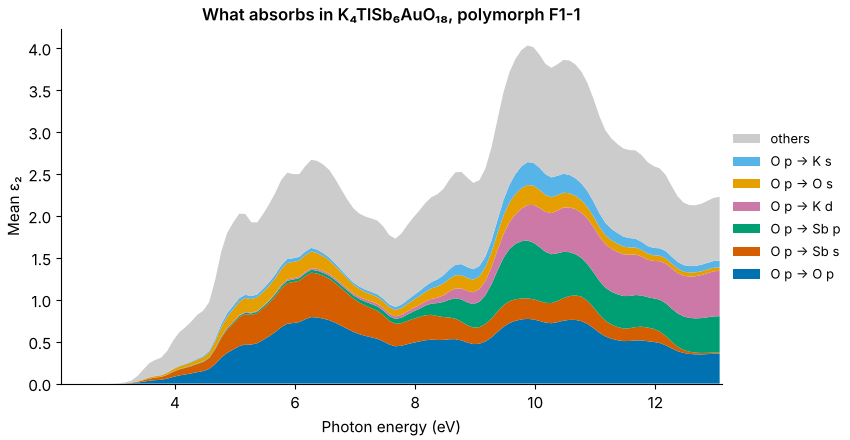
The mean ε₂, moved up by 0.62 eV to HSE06's gap, smoothed by 0.1 eV and split by the shells on which its transitions start and end. The shares are those at the coarser mesh's points, by the states' weights in the atoms' spheres.

#### Energy loss and films

A fast electron loses energy in proportion to −Im(1/ε), which peaks at a plasmon, where ε₁ passes through zero. A peak at which ε₁ stays far from zero comes from transitions between bands, and the main plasmon can lie above the range shown. Local fields, which are left out, move such peaks, and transitions above 30 eV count here only by their static part. The curve is highest near the end of its range, and isn't reliable there, since local fields can damp such a rise strongly and the calculated bands are running out.

A free-standing film of thickness d passes the share |(1 − r²) e^(iδ) / (1 − r² e^(2iδ))|² of the light, with r = (√ε − 1)/(√ε + 1) and δ = 2π √ε d/λ. The table gives it in %, for the mean permittivity.

| Wavelength (nm) | 50 nm | 200 nm | 1000 nm |
| --- | --- | --- | --- |
| 193 | 9.3 | 0.0 | 0.0 |
| 248 | 28.9 | 1.1 | 0.0 |
| 355 | 59.1 | 50.1 | 15.1 |
| 405 | 64.5 | 99.3 | 86.4 |
| 486 | 69.0 | 68.4 | 98.7 |
| 589 | 74.6 | 77.2 | 68.4 |
| 656 | 77.8 | 91.1 | 82.2 |
| 1064 | 89.3 | 77.7 | 69.5 |
| 1550 | 94.5 | 69.9 | 72.1 |
| 2500 | 97.8 | 78.3 | 70.0 |

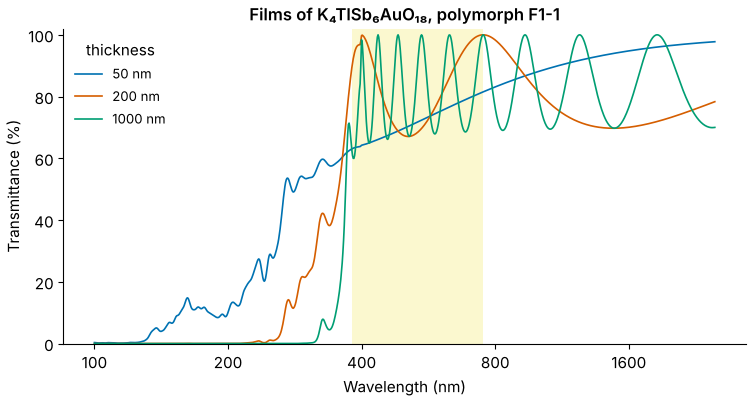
The transmittance of free-standing films of fine grains, with their interference fringes, moved up by 0.62 eV to HSE06's gap. Yellow marks the visible range.

#### Refractive index

Under the gap the principal indices are the roots of the tensor's eigenvalues, and the birefringence is the greatest less the least. The lattice's part, which lowers the index in the infrared, is left out.

| Wavelength (nm) | Least | Middle | Greatest | Mean | Birefringence |
| --- | --- | --- | --- | --- | --- |
| 486 | 1.915 | 1.935 | 1.944 | 1.931 | 0.029 |
| 589 | 1.885 | 1.904 | 1.912 | 1.901 | 0.027 |
| 656 | 1.875 | 1.893 | 1.900 | 1.889 | 0.026 |
| 1064 | 1.850 | 1.867 | 1.873 | 1.863 | 0.024 |
| 1550 | 1.842 | 1.859 | 1.865 | 1.855 | 0.023 |
| 2500 | 1.838 | 1.855 | 1.861 | 1.851 | 0.023 |
| 5000 | 1.836 | 1.853 | 1.859 | 1.849 | 0.023 |

The Abbe number is (n₅₈₉ − 1)/(n₄₈₆ − n₆₅₆) = 0.9005/0.04201 = 21. Infrared phonons and excitons, which are missing, would both lower it.

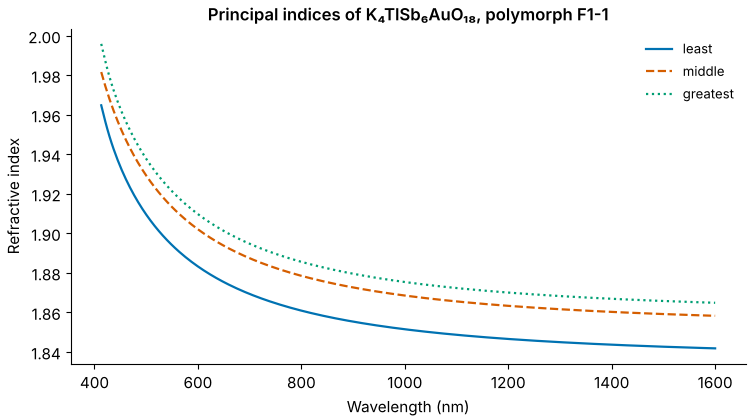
The three principal refractive indices where the crystal doesn't absorb by direct transitions, moved up by 0.62 eV to HSE06's gap. The lattice's part is left out.

Up to 2.33 eV the mean permittivity fits Sellmeier's form n² = 2.2785 + 1.1395 λ²/(λ² − 0.05049), with λ in µm, and misses by 9.4e-05 as a root mean square. From it come the group index, n − λ dn/dλ, and the dispersion of the group velocity, λ³/(2πc²) d²n/dλ². The lattice's part, which turns the dispersion negative in the infrared, is left out.

| Wavelength (nm) | Index | Group index | Dispersion (fs²/mm) |
| --- | --- | --- | --- |
| 589 | 1.901 | 2.020 | 451 |
| 656 | 1.889 | 1.980 | 368 |
| 1064 | 1.863 | 1.893 | 179 |
| 1550 | 1.855 | 1.869 | 114 |
| 2500 | 1.851 | 1.856 | 68 |

#### Excitons

The gap is indirect, so this is the exciton between the two band edges, and not the one that light makes directly. The band structure's run gave the edges' curvatures along x, y and z, as inverse masses in units of the free electron's: 0.520, 0.336, 0.042 for holes and 1.627, 1.848, 0.157 for electrons. Their means are 0.299 and 1.211, so the reduced mass is μ = 1/(0.299 + 1.211) = 0.662. With the electronic permittivity ε = 3.42, the hydrogen model binds an exciton by 13.606 eV × μ/ε² = 771 meV, at a radius of 0.529 Å × ε/μ = 2.7 Å. That radius is under 8 Å, the least at which the model is trusted here, so the number only says that the exciton is tightly bound.

#### As a solar absorber

A film of thickness d with a mirror behind it absorbs the share 1 − exp(−2αd) of each energy in the standard spectrum AM1.5G (ASTM G173, 1000 W/m²), which gives its short-circuit current J. Its dark current is taken as the emission of a perfect absorber with its gap of 2.9363 eV, without spin–orbit coupling, at 300 K: J₀ = 2πq (kT)³ (x² + 2x + 2) exp(−x)/(h³c²) = 1.69e-43 mA/cm², with q the electron's charge and x the gap over kT. So a weak edge lowers the current, and isn't allowed to raise the open-circuit voltage, V = kT ln(J/J₀ + 1)/q. The efficiency is the greatest power on the diode's curve, J × V × the fill factor, over the sunlight's. All the sunlight above the gap would give 2.2 mA/cm² and 5.4%, which is Shockley and Queisser's limit. Defects, reflection and transport are left out.

| Thickness (nm) | J (mA/cm²) | Share of the light above the gap (%) | V (V) | Fill factor | Efficiency (%) |
| --- | --- | --- | --- | --- | --- |
| 50 | 0.13 | 6 | 2.494 | 0.943 | 0.3 |
| 100 | 0.24 | 11 | 2.509 | 0.943 | 0.6 |
| 200 | 0.39 | 18 | 2.522 | 0.943 | 0.9 |
| 500 | 0.64 | 29 | 2.534 | 0.944 | 1.5 |
| 1000 | 0.79 | 36 | 2.540 | 0.944 | 1.9 |
| 2000 | 0.94 | 42 | 2.544 | 0.944 | 2.3 |
| 5000 | 1.13 | 51 | 2.549 | 0.944 | 2.7 |

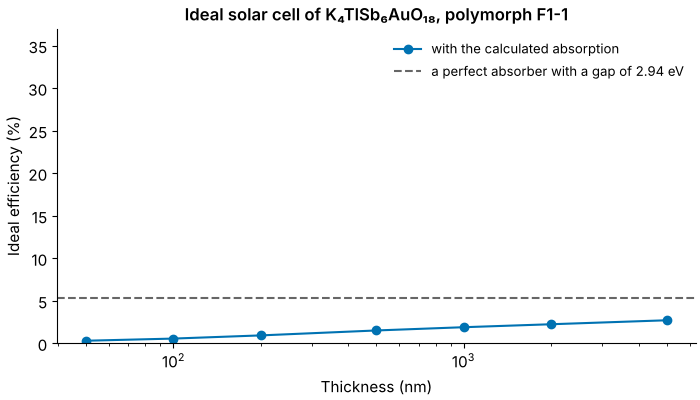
An ideal solar cell's efficiency against the film's thickness, with two passes of the light and a perfect absorber's dark current.

#### Error bars

Each value was found again from the coarser mesh's spectrum, and with the gap raised by its own error bar. Its error bar is the root of the sum of the two changes' squares. That covers the sampling of the Brillouin zone alone. The last column has each value with r²SCAN+rVV10's own gap, and so shows how much it hangs on the functional. Neither covers excitons, local fields or the lattice's motion.

|  | Finer mesh | Coarser mesh | Gap raised by its error bar | ± | With no shift |
| --- | --- | --- | --- | --- | --- |
| Mean electronic permittivity after the shift | 3.418 | 3.417 | 3.392 | 0.025 | 3.603 |
| Least principal permittivity | 3.370 | 3.345 | 3.346 | 0.035 | 3.549 |
| Greatest principal permittivity | 3.454 | 3.467 | 3.427 | 0.030 | 3.643 |
| Mean index at 589 nm | 1.9005 | 1.8996 | 1.8911 | 0.0094 | 1.9736 |
| Birefringence at 589 nm without local fields | 0.0266 | 0.0419 | 0.0261 | 0.0153 | 0.0303 |
| Abbe number | 21.4 | 21.8 | 22.6 | 1.2 | – |
| Energy at which absorption first reaches 1 per µm (eV) | 3.428 | 3.681 | 3.520 | 0.269 | 2.832 |
| Absorption 0.5 eV above the least direct gap (1/µm) | 2.58 | 0.44 | 2.65 | 2.14 | 2.12 |
| Absorption 1 eV above the least direct gap (1/µm) | 6.29 | 5.10 | 6.44 | 1.20 | 5.29 |
| Ideal solar efficiency of a 500 nm film (%) | 1.52 | 0.98 | 1.19 | 0.63 | 5.82 |
| Ideal solar efficiency of a 2 µm film (%) | 2.25 | 1.94 | 1.82 | 0.53 | 8.26 |
| Solar limit of a perfect absorber with the same gap (%) | 5.39 | 5.39 | 4.25 | 1.15 | 16.16 |
| Reflectance at 589 nm (%) | 9.64 | 9.63 | 9.50 | 0.14 | 10.72 |

The error bar of HSE06's gaps is the 0.0947 eV between its two meshes, and covers the mesh alone.

#### Limits

The least gap is 0.17 eV under the least direct one, and absorption between the two, which needs a phonon, is left out.

The shift rests on HSE06. Another hybrid can give another gap, which the error bars don't cover.

The exciton's radius is too small for the hydrogen model, so its binding is only a rough size.

Local fields differ between the axes, so they can change the birefringence by far more than its error bar here. A self-consistent response to a field includes them, and this spectrum doesn't.

Gaussians at a few k-points give the absorption just above the edge as separate bumps, and what they spill under the least direct gap is cut from ε₂ but kept in ε₁. So the onset and any thin film's efficiency are rough.

The search for the band edges of F1-1 (P1) left out the spectrum's 2×2×1 mesh, which has a higher valence top. These are VASP's levels there in r²SCAN+rVV10.

```
 k-point     4 :       0.5000    0.5000    0.0000
  band No.  band energies     occupation
    267       2.6895      2.00000
    268       3.1946      2.00000
    269       6.1060      0.00000
    270       6.3900      0.00000
```

With them the gap is 5.4602 − 3.1946 = 2.266 eV and not 2.316, so HSE06's gap or the shift may be off by about as much.



Further known sources of error: the limited number of empty bands.

## Carrier masses of K4TlSb6AuO18 (F1-1)

The bands are VASP's, in r²SCAN, with a Hubbard U where the polymorph has one.

The values are those of state F1-1, which stands for the polymorph.

### The bands

The cell, in Å, is the one relaxed in r²SCAN+rVV10, with 60 atoms. Tensors below are in its Cartesian frame, directions in square brackets are the nearest short multiples of its vectors, within 8°, and k-points are fractions of its reciprocal vectors.

```
    9.2819    -0.0001    -0.0047
   -4.6400     8.0779     0.0000
   -1.8164    -2.8255    12.4022
```

The density was found in r²SCAN without spin–orbit coupling, in VASP, with plane waves to 500 eV on a 4×4×2 mesh. rVV10, which serves the forces, is left out.

VASP printed these iterations, with the energy, its change and the residuals:

```
       N       E                     dE             d eps       ncg     rms          rms(c)
DAV:   1    -0.894081647009E+03   -0.89408E+03   -0.12912E+01 23248   0.317E+01    0.578E+00
DAV:   2    -0.893860992594E+03    0.22065E+00   -0.18885E+00 24704   0.206E+01    0.423E+00
DAV:   3    -0.893833168635E+03    0.27824E-01   -0.54014E-01 25760   0.711E+00    0.273E+00
DAV:   4    -0.893845026553E+03   -0.11858E-01   -0.11989E-01 25760   0.290E+00    0.162E+00
DAV:   5    -0.893850034405E+03   -0.50079E-02   -0.41076E-02 25008   0.161E+00    0.561E-01
DAV:   6    -0.893849026517E+03    0.10079E-02   -0.11745E-02 24152   0.120E+00    0.441E-01
DAV:   7    -0.893848886416E+03    0.14010E-03   -0.41014E-03 18504   0.398E-01    0.126E-01
DAV:   8    -0.893848948917E+03   -0.62500E-04   -0.11824E-03 14912   0.385E-01    0.120E-01
DAV:   9    -0.893848946510E+03    0.24066E-05   -0.14703E-04 10376   0.274E-01    0.432E-02
DAV:  10    -0.893848956157E+03   -0.96470E-05   -0.22454E-04 10752   0.150E-01    0.147E-02
DAV:  11    -0.893848961993E+03   -0.58361E-05   -0.87523E-05  9920   0.170E-01
   1 F= -.89384896E+03 E0= -.89384896E+03  d E =-.605832E-15
```

Transport needs the bands' slopes within a few kT of each edge, which a uniform mesh smooths over where a valley is narrow. So the levels were found on a 6×6×4 mesh, and its spacing was then halved at some of the places where a band bends sharply near an edge, the sharpest first. That gave 96 distinct k-points, 76 of them on the uniform mesh. 6 valence and 4 conduction bands come within 1.2 eV of the edges, and BoltzTraP2 fitted each by a Fourier series that reaches 92 Å in real space. The density, the levels and the fit took 21288 s on 16 CPUs (AMD EPYC).

These are the levels in eV that VASP returned at those k-points, beginning with the nearest to either edge. V1 is the highest valence level and C1 the lowest conduction level.

| k | V3 | V2 | V1 | C1 | C2 | C3 |
| --- | --- | --- | --- | --- | --- | --- |
| (0.5, 0.5, 0.5) | 2.4599 | 2.7299 | 3.2192 | 6.2376 | 6.4696 | 6.5388 |
| (0, 0, 0) | 2.4721 | 2.6180 | 2.9977 | 5.5090 | 5.8268 | 6.9130 |
| (0, 0, 0.125) | 2.4791 | 2.6197 | 2.9972 | 5.5119 | 5.8164 | 6.9142 |
| (0.5, 0.5, 0.25) | 2.4505 | 2.7195 | 3.2160 | 6.1850 | 6.4506 | 6.6030 |
| (0.5, 0.5, 0) | 2.4410 | 2.7087 | 3.2128 | 6.1454 | 6.4339 | 6.6598 |
| (0, 0, 0.25) | 2.4958 | 2.6243 | 2.9960 | 5.5202 | 5.7905 | 6.9168 |
| (0, 0, 0.375) | 2.5114 | 2.6301 | 2.9947 | 5.5306 | 5.7625 | 6.9192 |
| (0, 0, 0.5) | 2.5175 | 2.6330 | 2.9941 | 5.5358 | 5.7501 | 6.9201 |
| (0.5, 0.333, 0.5) | 2.4464 | 2.7617 | 3.1913 | 6.1595 | 6.3585 | 6.6310 |
| (0, 0.083, 0.125) | 2.4843 | 2.6303 | 2.9968 | 5.5388 | 5.8472 | 6.9001 |
| (0.5, 0.333, 0.25) | 2.4339 | 2.7520 | 3.1889 | 6.0847 | 6.4351 | 6.6252 |
| (0.083, 0, 0.125) | 2.4684 | 2.6510 | 2.9998 | 5.5403 | 5.8416 | 6.8755 |
| (0.5, 0.333, −0.25) | 2.4441 | 2.7559 | 3.1875 | 6.1321 | 6.4151 | 6.5930 |
| (0.5, 0.333, 0) | 2.4314 | 2.7460 | 3.1851 | 6.0702 | 6.4820 | 6.5876 |
| (0.083, −0.083, 0.125) | 2.4741 | 2.6298 | 3.0099 | 5.5452 | 5.8436 | 6.9027 |
| (0.083, −0.083, −0.25) | 2.4897 | 2.6340 | 3.0121 | 5.5459 | 5.8252 | 6.9049 |
| (0.083, 0, −0.25) | 2.4773 | 2.6509 | 3.0020 | 5.5472 | 5.8245 | 6.8789 |
| (0, 0.083, 0.25) | 2.4998 | 2.6364 | 2.9957 | 5.5490 | 5.8183 | 6.9020 |
| (0.083, 0, 0.25) | 2.4827 | 2.6580 | 2.9983 | 5.5534 | 5.8096 | 6.8772 |
| (0, 0.083, −0.25) | 2.4941 | 2.6309 | 2.9957 | 5.5560 | 5.8197 | 6.9035 |
| (0.333, 0.5, 0.5) | 2.4728 | 2.7294 | 3.1696 | 6.2019 | 6.3716 | 6.6055 |
| (0.083, −0.083, 0.25) | 2.4890 | 2.6360 | 3.0084 | 5.5587 | 5.8124 | 6.9056 |
| (0.333, 0.5, −0.25) | 2.4711 | 2.7214 | 3.1688 | 6.1691 | 6.3934 | 6.6243 |
| (0.083, −0.083, −0.375) | 2.5037 | 2.6409 | 3.0106 | 5.5611 | 5.7926 | 6.9075 |
| (0.333, 0.5, 0.25) | 2.4617 | 2.7172 | 3.1662 | 6.1330 | 6.4637 | 6.5702 |
| (0.083, 0, −0.375) | 2.4914 | 2.6582 | 3.0005 | 5.5625 | 5.7905 | 6.8803 |
| (0.333, 0.5, 0) | 2.4599 | 2.7091 | 3.1654 | 6.1138 | 6.4568 | 6.6069 |
| (0, 0.083, 0.375) | 2.5127 | 2.6421 | 2.9944 | 5.5643 | 5.7869 | 6.9041 |
| (0.333, −0.333, 0.5) | 2.4671 | 2.7138 | 3.1622 | 6.0361 | 6.0801 | 6.7381 |
| (0.333, −0.333, −0.25) | 2.4562 | 2.7024 | 3.1622 | 5.9291 | 6.2066 | 6.7172 |
| (0.083, 0, 0.375) | 2.4948 | 2.6638 | 2.9978 | 5.5683 | 5.7787 | 6.8790 |
| (0, 0.083, −0.375) | 2.5091 | 2.6377 | 2.9945 | 5.5698 | 5.7874 | 6.9051 |
| (0.333, −0.333, 0) | 2.4450 | 2.6920 | 3.1576 | 5.8967 | 6.2668 | 6.6876 |
| (0.333, −0.333, 0.25) | 2.4564 | 2.7035 | 3.1576 | 5.9509 | 6.1912 | 6.7061 |
| (0.083, −0.083, 0.375) | 2.5031 | 2.6426 | 3.0079 | 5.5719 | 5.7818 | 6.9080 |
| (0.083, 0, 0.5) | 2.4983 | 2.6639 | 2.9987 | 5.5731 | 5.7698 | 6.8802 |
| (0.083, −0.083, 0.5) | 2.5089 | 2.6449 | 3.0088 | 5.5736 | 5.7729 | 6.9087 |
| (0, 0.083, 0.5) | 2.5163 | 2.6428 | 2.9939 | 5.5745 | 5.7725 | 6.9053 |
| (0.5, 0.167, 0.5) | 2.4228 | 2.8356 | 3.1230 | 6.0912 | 6.3741 | 6.5385 |
| (0.333, 0.333, 0.5) | 2.4525 | 2.7978 | 3.1217 | 6.2057 | 6.5240 | 6.7474 |
| (0.5, 0.167, 0.25) | 2.4157 | 2.8299 | 3.1208 | 6.0331 | 6.4476 | 6.5690 |
| (0.167, 0, 0) | 2.4432 | 2.7091 | 3.0120 | 5.6078 | 5.9467 | 6.7875 |
| (0.333, 0.333, −0.25) | 2.4549 | 2.7944 | 3.1201 | 6.1993 | 6.5336 | 6.7443 |
| (0.333, 0.333, 0.25) | 2.4464 | 2.7903 | 3.1198 | 6.1904 | 6.4916 | 6.7429 |
| (0.5, 0.167, −0.25) | 2.4251 | 2.8337 | 3.1191 | 6.0953 | 6.3778 | 6.5055 |
| (0.333, 0.333, 0) | 2.4488 | 2.7869 | 3.1181 | 6.1846 | 6.4932 | 6.7540 |
| (0.5, 0.167, 0) | 2.4180 | 2.8281 | 3.1170 | 6.0360 | 6.4535 | 6.5312 |
| (0.333, −0.167, −0.25) | 2.4274 | 2.7515 | 3.1129 | 5.8022 | 6.1333 | 6.7000 |
| (0.333, −0.167, 0.5) | 2.4417 | 2.7620 | 3.1126 | 5.9011 | 6.0021 | 6.7022 |
| (0.167, −0.167, 0) | 2.4590 | 2.6486 | 3.0499 | 5.6184 | 5.9514 | 6.8642 |
| (0, 0.167, 0) | 2.4837 | 2.6521 | 2.9954 | 5.6189 | 5.9513 | 6.8713 |
| (0.333, −0.167, 0) | 2.4227 | 2.7474 | 3.1080 | 5.7894 | 6.1636 | 6.6890 |
| (0.333, −0.167, 0.25) | 2.4371 | 2.7581 | 3.1076 | 5.8624 | 6.0571 | 6.6925 |
| (0.167, 0, −0.25) | 2.4511 | 2.7116 | 3.0147 | 5.6228 | 5.9160 | 6.7924 |
| (0.167, −0.167, −0.25) | 2.4765 | 2.6573 | 3.0526 | 5.6321 | 5.9127 | 6.8694 |
| (0, 0.167, 0.25) | 2.5039 | 2.6652 | 2.9941 | 5.6433 | 5.8940 | 6.8718 |
| (0, 0.167, −0.25) | 2.4948 | 2.6549 | 2.9941 | 5.6449 | 5.9094 | 6.8742 |
| (0.167, 0, 0.25) | 2.4602 | 2.7225 | 3.0088 | 5.6479 | 5.8734 | 6.7853 |
| (0.167, −0.167, 0.25) | 2.4760 | 2.6598 | 3.0468 | 5.6549 | 5.8901 | 6.8708 |
| (0.5, 0, 0.5) | 2.4123 | 2.8876 | 3.0731 | 6.0842 | 6.4196 | 6.5776 |
| (0.167, −0.333, −0.25) | 2.5062 | 2.6700 | 3.0729 | 5.8660 | 6.0957 | 6.8215 |
| (0.167, −0.333, 0.5) | 2.5102 | 2.6788 | 3.0709 | 5.9377 | 6.0096 | 6.8263 |
| (0.167, −0.333, 0) | 2.4927 | 2.6553 | 3.0708 | 5.8239 | 6.1709 | 6.8100 |
| (0.5, 0, 0.25) | 2.4126 | 2.8856 | 3.0700 | 6.0718 | 6.4054 | 6.5484 |
| (0.167, −0.333, 0.25) | 2.4977 | 2.6633 | 3.0688 | 5.8570 | 6.1224 | 6.8139 |
| (0.5, 0, 0) | 2.4130 | 2.8836 | 3.0669 | 6.0599 | 6.3767 | 6.5951 |
| (0.167, 0.5, −0.25) | 2.4970 | 2.7454 | 3.0534 | 6.1448 | 6.3916 | 6.6945 |
| (0.167, 0.5, 0.5) | 2.4965 | 2.7482 | 3.0530 | 6.1521 | 6.3905 | 6.7034 |
| (0.167, 0.5, 0) | 2.4910 | 2.7343 | 3.0526 | 6.0947 | 6.4886 | 6.6790 |
| (0.167, 0.5, 0.25) | 2.4905 | 2.7370 | 3.0523 | 6.1003 | 6.4907 | 6.6892 |
| (0.167, 0, 0.5) | 2.4682 | 2.7253 | 3.0116 | 5.6771 | 5.8292 | 6.7896 |
| (0.333, 0, 0.5) | 2.4277 | 2.8428 | 3.0501 | 5.9434 | 6.1163 | 6.5740 |
| (0.333, 0, −0.25) | 2.4203 | 2.8349 | 3.0501 | 5.8572 | 6.2446 | 6.5860 |
| (0.167, −0.167, 0.5) | 2.4922 | 2.6697 | 3.0494 | 5.6819 | 5.8389 | 6.8755 |
| (0.333, 0.167, 0.5) | 2.4319 | 2.8678 | 3.0470 | 6.0817 | 6.4091 | 6.5231 |
| (0.333, 0, 0) | 2.4213 | 2.8351 | 3.0456 | 5.8577 | 6.2446 | 6.5666 |
| (0.333, 0, 0.25) | 2.4289 | 2.8430 | 3.0455 | 5.9454 | 6.1141 | 6.5578 |
| (0.333, 0.167, −0.25) | 2.4312 | 2.8640 | 3.0454 | 6.0354 | 6.4732 | 6.5677 |
| (0.333, 0.167, 0.25) | 2.4325 | 2.8659 | 3.0447 | 6.1036 | 6.3477 | 6.5150 |
| (0, 0.167, 0.5) | 2.5136 | 2.6693 | 2.9927 | 5.6841 | 5.8380 | 6.8742 |
| (0.333, 0.167, 0) | 2.4320 | 2.8623 | 3.0431 | 6.0475 | 6.4164 | 6.5596 |
| (0.167, 0.333, 0.25) | 2.4752 | 2.8145 | 2.9959 | 6.1233 | 6.3685 | 6.6536 |
| (0.167, 0.333, 0.5) | 2.4757 | 2.8181 | 2.9957 | 6.1083 | 6.4119 | 6.6597 |
| (0.167, 0.333, −0.25) | 2.4732 | 2.8146 | 2.9952 | 6.0624 | 6.5050 | 6.6830 |
| (0.167, 0.333, 0) | 2.4728 | 2.8113 | 2.9951 | 6.0696 | 6.4640 | 6.6758 |
| (0, 0.333, 0) | 2.4964 | 2.7320 | 2.9835 | 5.8973 | 6.2549 | 6.8252 |
| (0, 0.333, −0.25) | 2.4985 | 2.7318 | 2.9832 | 5.9099 | 6.2411 | 6.8251 |
| (0, 0.333, 0.25) | 2.5059 | 2.7433 | 2.9829 | 5.9650 | 6.1429 | 6.8180 |
| (0, 0.333, 0.5) | 2.5080 | 2.7433 | 2.9823 | 5.9929 | 6.1145 | 6.8169 |
| (0.167, 0.167, −0.25) | 2.4540 | 2.7950 | 2.9777 | 5.8065 | 6.1437 | 6.7058 |
| (0.167, 0.167, 0) | 2.4537 | 2.7959 | 2.9755 | 5.7967 | 6.1548 | 6.6993 |
| (0.167, 0.167, 0.5) | 2.4642 | 2.8062 | 2.9752 | 5.8927 | 6.0168 | 6.6963 |
| (0.167, 0.167, 0.25) | 2.4638 | 2.8070 | 2.9731 | 5.8701 | 6.0402 | 6.6905 |
| (0, 0.5, 0.25) | 2.5027 | 2.7813 | 2.9712 | 6.1205 | 6.5321 | 6.6579 |
| (0, 0.5, 0.5) | 2.5056 | 2.7841 | 2.9712 | 6.1364 | 6.5223 | 6.6264 |
| (0, 0.5, 0) | 2.4998 | 2.7789 | 2.9709 | 6.1043 | 6.5694 | 6.6479 |

BoltzTraP2 returned 3.2191 eV for the valence band's top and 5.5090 eV for the conduction band's bottom. Their difference is a gap of 2.290 eV, against 2.317 eV in the run that relaxed the cell, which had rVV10 and other settings. A semilocal gap is too narrow, and a hybrid functional widens it by mixing in exact exchange. In separate runs in our DFT code, the dielectric-dependent hybrid of r²SCAN made this state's gap 1.902 eV wider than r²SCAN did, so for transport the two sides were moved that much further apart. That matters only for carriers that heat excites across it, and leaves the masses as they are.

A series can swing between its points, so 40 further k-points beside the edges were calculated and kept out of the fit:

| k | V1 calculated | V1 fitted | C1 calculated | C1 fitted |
| --- | --- | --- | --- | --- |
| (0.012, −0.017, 0.011) | 2.9980 | 2.9980 | 5.5100 | 5.5101 |
| (0.009, 0.017, −0.028) | 2.9975 | 2.9975 | 5.5114 | 5.5114 |
| (−0.032, 0.048, 0.071) | 3.0006 | 3.0007 | 5.5163 | 5.5167 |
| (−0.059, 0.127, −0.057) | 3.0093 | 3.0095 | 5.5625 | 5.5627 |
| (0.012, −0.017, 0.261) | 2.9960 | 2.9960 | 5.5233 | 5.5234 |
| (0.009, 0.017, 0.222) | 2.9959 | 2.9959 | 5.5196 | 5.5196 |
| (−0.032, 0.048, 0.321) | 2.9988 | 2.9988 | 5.5320 | 5.5319 |
| (−0.059, 0.127, 0.193) | 3.0101 | 3.0102 | 5.5645 | 5.5637 |
| (0.012, −0.017, −0.489) | 2.9945 | 2.9945 | 5.5369 | 5.5369 |
| (0.009, 0.017, 0.472) | 2.9939 | 2.9939 | 5.5383 | 5.5383 |
| (−0.032, 0.048, −0.429) | 2.9968 | 2.9969 | 5.5455 | 5.5456 |
| (−0.059, 0.127, 0.443) | 3.0074 | 3.0076 | 5.5976 | 5.5979 |
| (0.178, −0.017, 0.011) | 3.0181 | 3.0182 | 5.6133 | 5.6134 |
| (0.175, 0.017, −0.028) | 3.0095 | 3.0091 | 5.6282 | 5.6269 |
| (0.135, 0.048, 0.071) | 2.9964 | 2.9956 | 5.6114 | 5.6116 |
| (0.108, 0.127, −0.057) | 2.9833 | 2.9816 | 5.6601 | 5.6576 |
| (0.178, −0.183, 0.011) | 3.0576 | 3.0576 | 5.6381 | 5.6371 |
| (0.175, −0.149, −0.028) | 3.0500 | 3.0500 | 5.6116 | 5.6117 |
| (0.135, −0.119, 0.071) | 3.0289 | 3.0289 | 5.5783 | 5.5792 |
| (0.108, −0.04, −0.057) | 3.0110 | 3.0113 | 5.5414 | 5.5420 |
| (−0.488, 0.317, 0.261) | 3.1849 | 3.1850 | 6.0647 | 6.0664 |
| (−0.491, 0.351, 0.222) | 3.1944 | 3.1942 | 6.0820 | 6.0821 |
| (0.468, 0.381, 0.321) | 3.1987 | 3.1986 | 6.1592 | 6.1553 |
| (0.441, 0.46, 0.193) | 3.2050 | 3.2047 | 6.1674 | 6.1564 |
| (−0.488, 0.317, −0.489) | 3.1869 | 3.1870 | 6.1436 | 6.1435 |
| (−0.491, 0.351, 0.472) | 3.1975 | 3.1973 | 6.1581 | 6.1602 |
| (0.468, 0.381, −0.429) | 3.1998 | 3.1997 | 6.2115 | 6.2075 |
| (0.441, 0.46, 0.443) | 3.2091 | 3.2088 | 6.2282 | 6.2247 |
| (−0.488, 0.483, 0.011) | 3.2124 | 3.2124 | 6.1418 | 6.1426 |
| (−0.491, −0.483, −0.028) | 3.2123 | 3.2123 | 6.1453 | 6.1443 |
| (0.468, −0.452, 0.071) | 3.2097 | 3.2095 | 6.1240 | 6.1278 |
| (0.441, −0.373, −0.057) | 3.1958 | 3.1956 | 6.0330 | 6.0400 |
| (−0.488, 0.483, 0.261) | 3.2160 | 3.2160 | 6.1838 | 6.1841 |
| (−0.491, −0.483, 0.222) | 3.2149 | 3.2148 | 6.1807 | 6.1793 |
| (0.468, −0.452, 0.321) | 3.2136 | 3.2135 | 6.1854 | 6.1917 |
| (0.441, −0.373, 0.193) | 3.1961 | 3.1959 | 6.0735 | 6.0805 |
| (−0.488, 0.483, −0.489) | 3.2187 | 3.2187 | 6.2351 | 6.2356 |
| (−0.491, −0.483, 0.472) | 3.2186 | 3.2185 | 6.2369 | 6.2365 |
| (0.468, −0.452, −0.429) | 3.2158 | 3.2157 | 6.2105 | 6.2134 |
| (0.441, −0.373, 0.443) | 3.2007 | 3.2005 | 6.1536 | 6.1570 |

Over all the bands, weighted by how near each level is to its edge, the root mean square miss is 0.5 meV. The series doesn't overshoot the calculated edges.

### Valleys and band edges

A valley is a minimum of a band's distance from the gap. Minima with a barrier of under 15 meV between them count as one valley, which is placed at a point of symmetry if it holds one, and its depth is that of its lowest point. These lie within 0.3 eV of their edge. Copies are those that symmetry makes, less any that are joined in that way, and more copies or bands hold more carriers at the same energy.

| Carriers | k | Depth (eV) | Copies | Bands |
| --- | --- | --- | --- | --- |
| holes | (0.5, 0.5, 0.5) | 0.000 | 1 | 1 |
| electrons | (0, 0, 0) | 0.000 | 1 | 1 |
| electrons | (0, 0, 0.5) | 0.241 | 1 | 1 |

The highest valence band is 0.25 eV wide among the calculated points, and the lowest conduction band 0.73 eV.

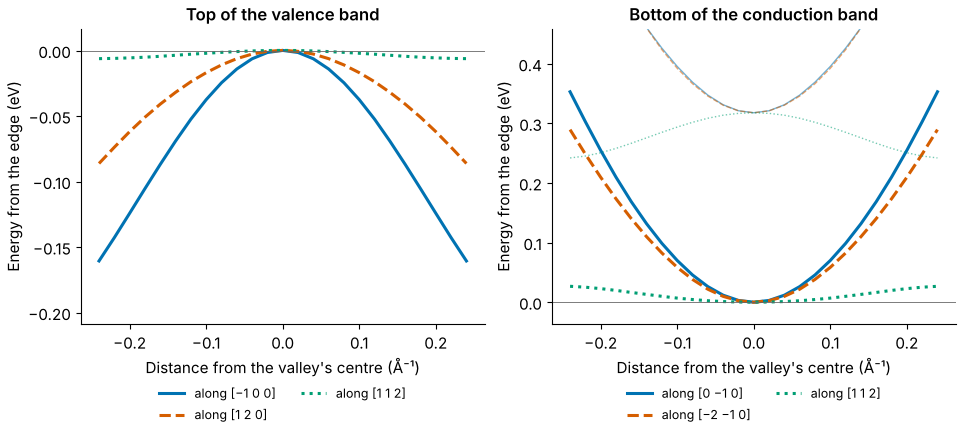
The interpolated bands of K4TlSb6AuO18 (F1-1) near each edge, in r²SCAN, along the three principal axes of that side's conductivity. Thick lines are the band at the edge, and thin ones any of the next three that come into view. The two panels have their own scales.

The band at the holes' edge, in eV from that edge, through k = (0.5, 0.5, 0.5):

| Distance (Å⁻¹) | Along [−1 0 0] | Along [1 2 0] | Along [1 1 2] |
| --- | --- | --- | --- |
| −0.24 | −0.1606 | −0.0862 | −0.0062 |
| −0.22 | −0.1428 | −0.0738 | −0.0060 |
| −0.20 | −0.1242 | −0.0619 | −0.0056 |
| −0.18 | −0.1054 | −0.0509 | −0.0051 |
| −0.16 | −0.0869 | −0.0409 | −0.0044 |
| −0.14 | −0.0691 | −0.0319 | −0.0036 |
| −0.12 | −0.0524 | −0.0238 | −0.0028 |
| −0.10 | −0.0375 | −0.0169 | −0.0021 |
| −0.08 | −0.0246 | −0.0110 | −0.0014 |
| −0.06 | −0.0141 | −0.0062 | −0.0008 |
| −0.04 | −0.0063 | −0.0027 | −0.0003 |
| −0.02 | −0.0015 | −0.0006 | 0.0000 |
| 0.00 | 0.0001 | 0.0001 | 0.0001 |
| 0.02 | −0.0015 | −0.0006 | 0.0000 |
| 0.04 | −0.0063 | −0.0027 | −0.0003 |
| 0.06 | −0.0141 | −0.0062 | −0.0008 |
| 0.08 | −0.0246 | −0.0110 | −0.0014 |
| 0.10 | −0.0375 | −0.0169 | −0.0021 |
| 0.12 | −0.0524 | −0.0238 | −0.0028 |
| 0.14 | −0.0691 | −0.0319 | −0.0036 |
| 0.16 | −0.0869 | −0.0409 | −0.0044 |
| 0.18 | −0.1054 | −0.0509 | −0.0051 |
| 0.20 | −0.1242 | −0.0619 | −0.0056 |
| 0.22 | −0.1428 | −0.0738 | −0.0060 |
| 0.24 | −0.1606 | −0.0862 | −0.0062 |

Its rise is its mean move away from the gap at ±0.04 Å⁻¹, and a parabola has m/mₑ = 3.81 eV Å² × k² over that rise. These masses are the fitted series' at this one point, and the next section's average over all the warm carriers. A rise that is smaller than the fit's miss of 0.5 meV gives only a rough one.

| Along | Rise (meV) | Mass (mₑ) |
| --- | --- | --- |
| [−1 0 0] | 6.40 | 0.95 |
| [1 2 0] | 2.80 | 2.2 |
| [1 1 2] | 0.40 | 15 |

The band at the electrons' edge, in eV from that edge, through k = (0, 0, 0):

| Distance (Å⁻¹) | Along [0 −1 0] | Along [−2 −1 0] | Along [1 1 2] |
| --- | --- | --- | --- |
| −0.24 | 0.3530 | 0.2895 | 0.0267 |
| −0.22 | 0.3028 | 0.2484 | 0.0252 |
| −0.20 | 0.2547 | 0.2096 | 0.0228 |
| −0.18 | 0.2098 | 0.1735 | 0.0198 |
| −0.16 | 0.1686 | 0.1402 | 0.0164 |
| −0.14 | 0.1316 | 0.1098 | 0.0131 |
| −0.12 | 0.0987 | 0.0825 | 0.0099 |
| −0.10 | 0.0700 | 0.0585 | 0.0069 |
| −0.08 | 0.0457 | 0.0382 | 0.0045 |
| −0.06 | 0.0262 | 0.0218 | 0.0025 |
| −0.04 | 0.0118 | 0.0098 | 0.0011 |
| −0.02 | 0.0030 | 0.0025 | 0.0003 |
| 0.00 | 0.0000 | 0.0000 | 0.0000 |
| 0.02 | 0.0030 | 0.0025 | 0.0003 |
| 0.04 | 0.0118 | 0.0098 | 0.0011 |
| 0.06 | 0.0262 | 0.0218 | 0.0025 |
| 0.08 | 0.0457 | 0.0382 | 0.0045 |
| 0.10 | 0.0700 | 0.0585 | 0.0069 |
| 0.12 | 0.0987 | 0.0825 | 0.0099 |
| 0.14 | 0.1316 | 0.1098 | 0.0131 |
| 0.16 | 0.1686 | 0.1402 | 0.0164 |
| 0.18 | 0.2098 | 0.1735 | 0.0198 |
| 0.20 | 0.2547 | 0.2096 | 0.0228 |
| 0.22 | 0.3028 | 0.2484 | 0.0252 |
| 0.24 | 0.3530 | 0.2895 | 0.0267 |

Its rises and masses are found in the same way.

| Along | Rise (meV) | Mass (mₑ) |
| --- | --- | --- |
| [0 −1 0] | 11.80 | 0.52 |
| [−2 −1 0] | 9.80 | 0.62 |
| [1 1 2] | 1.10 | 5.5 |

### Effective masses

The mass that counts for conduction averages over every valley and band that the carriers occupy. With one time τ between collisions, σ = ne²τ/m, so the calculated σ/τ and n give the tensor 1/m without any knowledge of τ.

For holes at 300 K, BoltzTraP2 returned these densities and conductivities, with σ/τ in 10¹⁶ S/(m s):

| Fermi level into the band (eV) | Holes per cm³ | xx | xy | xz | yy | yz | zz |
| --- | --- | --- | --- | --- | --- | --- | --- |
| −0.240 | 1.16×10¹⁶ | 0.0281 | −0.0016 | 0.0000 | 0.0124 | 0.0000 | 0.0001 |
| −0.220 | 2.51×10¹⁶ | 0.0609 | −0.0034 | 0.0001 | 0.0269 | −0.0001 | 0.0003 |
| −0.200 | 5.43×10¹⁶ | 0.1321 | −0.0075 | 0.0001 | 0.0583 | −0.0002 | 0.0006 |
| −0.180 | 1.18×10¹⁷ | 0.2863 | −0.0162 | 0.0002 | 0.1263 | −0.0005 | 0.0012 |
| −0.160 | 2.55×10¹⁷ | 0.6202 | −0.0351 | 0.0005 | 0.2736 | −0.0010 | 0.0026 |
| −0.140 | 5.52×10¹⁷ | 1.3429 | −0.0760 | 0.0011 | 0.5925 | −0.0022 | 0.0057 |
| −0.120 | 1.19×10¹⁸ | 2.9039 | −0.1641 | 0.0024 | 1.2811 | −0.0047 | 0.0122 |
| −0.100 | 2.58×10¹⁸ | 6.2620 | −0.3532 | 0.0051 | 2.7625 | −0.0100 | 0.0263 |
| −0.080 | 5.53×10¹⁸ | 13.4236 | −0.7541 | 0.0108 | 5.9213 | −0.0212 | 0.0557 |
| −0.060 | 1.17×10¹⁹ | 28.4228 | −1.5833 | 0.0221 | 12.5354 | −0.0440 | 0.1156 |
| −0.040 | 2.43×10¹⁹ | 58.7205 | −3.2130 | 0.0426 | 25.8883 | −0.0872 | 0.2292 |
| −0.020 | 4.85×10¹⁹ | 115.9560 | −6.1183 | 0.0732 | 51.0858 | −0.1594 | 0.4196 |
| 0.000 | 9.03×10¹⁹ | 212.9700 | −10.4725 | 0.1050 | 93.6977 | −0.2579 | 0.6806 |

Between those rows, the 1.0×10¹⁷ holes per cm³ of a net doping of 10¹⁷ have this σ/τ, in the same unit:

```
    0.2433    -0.0138     0.0002
   -0.0138     0.1073    -0.0004
    0.0002    -0.0004     0.0010
```

Dividing by ne²/mₑ = 0.2818, also in that unit, gives 1/m in 1/mₑ:

```
    0.863    -0.049     0.001
   -0.049     0.381    -0.001
    0.001    -0.001     0.004
```

Its principal masses are 1.2 along [1 0 0], 2.7 along [1 2 0] and over 30 along [1 1 2]. The conductivity mass of grains side by side is their harmonic mean, 2.40 mₑ. The Fermi level lies 0.184 eV from the edge, inside the gap, where one parabolic band of free electrons would hold 2.02×10¹⁶ per cm³. The density-of-states mass is therefore (1.00×10¹⁷/2.02×10¹⁶)^(2/3) = 2.91 mₑ.

With four different tenths of the k-points left out of the fit, though never the two at the edges, the conductivity mass is 2.400, 2.404, 2.402 and 2.401. Its largest change, 0.0047 mₑ, is taken as the error from the sampling.

For electrons at 300 K, BoltzTraP2 returned these densities and conductivities, with σ/τ in 10¹⁶ S/(m s):

| Fermi level into the band (eV) | Electrons per cm³ | xx | xy | xz | yy | yz | zz |
| --- | --- | --- | --- | --- | --- | --- | --- |
| −0.200 | 1.35×10¹⁶ | 0.0673 | −0.0032 | 0.0007 | 0.0727 | −0.0016 | 0.0046 |
| −0.180 | 2.93×10¹⁶ | 0.1459 | −0.0069 | 0.0015 | 0.1575 | −0.0034 | 0.0100 |
| −0.160 | 6.36×10¹⁶ | 0.3160 | −0.0150 | 0.0033 | 0.3413 | −0.0074 | 0.0218 |
| −0.140 | 1.38×10¹⁷ | 0.6844 | −0.0325 | 0.0071 | 0.7392 | −0.0161 | 0.0471 |
| −0.120 | 2.98×10¹⁷ | 1.4807 | −0.0704 | 0.0154 | 1.5991 | −0.0348 | 0.1019 |
| −0.100 | 6.43×10¹⁷ | 3.1962 | −0.1518 | 0.0331 | 3.4517 | −0.0748 | 0.2198 |
| −0.080 | 1.38×10¹⁸ | 6.8661 | −0.3257 | 0.0705 | 7.4146 | −0.1597 | 0.4711 |
| −0.060 | 2.94×10¹⁸ | 14.6029 | −0.6907 | 0.1473 | 15.7676 | −0.3351 | 0.9976 |
| −0.040 | 6.12×10¹⁸ | 30.4406 | −1.4314 | 0.2965 | 32.8612 | −0.6797 | 2.0614 |
| −0.020 | 1.23×10¹⁹ | 61.1323 | −2.8437 | 0.5560 | 65.9682 | −1.2949 | 4.0736 |
| 0.000 | 2.32×10¹⁹ | 115.4830 | −5.2793 | 0.9293 | 124.5510 | −2.2324 | 7.5004 |
| +0.020 | 4.04×10¹⁹ | 200.4980 | −8.9578 | 1.3299 | 216.1280 | −3.3782 | 12.6060 |
| +0.040 | 6.40×10¹⁹ | 316.3030 | −13.8063 | 1.6069 | 340.9220 | −4.4719 | 19.3184 |
| +0.060 | 9.29×10¹⁹ | 455.6450 | −19.5696 | 1.6695 | 491.4280 | −5.3093 | 27.4619 |

Between those rows, the 1.0×10¹⁷ electrons per cm³ of a net doping of 10¹⁷ have this σ/τ, in the same unit:

```
    0.4971    -0.0236     0.0052
   -0.0236     0.5369    -0.0117
    0.0052    -0.0117     0.0342
```

Dividing by ne²/mₑ = 0.2818, also in that unit, gives 1/m in 1/mₑ:

```
    1.764    -0.084     0.018
   -0.084     1.905    -0.041
    0.018    -0.041     0.121
```

Its principal masses are 0.51 along [0 1 0], 0.58 along [2 1 0] and 8.3 along [1 1 2]. The conductivity mass of grains side by side is their harmonic mean, 0.791 mₑ. The Fermi level lies 0.148 eV from the edge, inside the gap, where one parabolic band of free electrons would hold 8.09×10¹⁶ per cm³. The density-of-states mass is therefore (1.00×10¹⁷/8.09×10¹⁶)^(2/3) = 1.15 mₑ.

With four different tenths of the k-points left out of the fit, though never the two at the edges, the conductivity mass is 0.7930, 0.7916, 0.7913 and 0.7908. Its largest change, 0.0016 mₑ, is taken as the error from the sampling. BoltzTraP2's four fits and sums, for both carriers, took 6 s on 4 CPUs (AMD EPYC).

Hotter carriers reach further from the edge, where a band is no longer a parabola and other valleys begin:

| Carriers | T (K) | Lightest | Middle | Heaviest | Conductivity mass | Density-of-states mass |
| --- | --- | --- | --- | --- | --- | --- |
| holes | 300 | 1.15 | 2.66 | over 30 | 2.40 | 2.91 |
| holes | 600 | 1.48 | 3.58 | over 30 | 3.14 | 2.56 |
| holes | 900 | 1.96 | 4.88 | over 30 | 4.19 | 2.37 |
| electrons | 300 | 0.514 | 0.580 | 8.31 | 0.791 | 1.15 |
| electrons | 600 | 0.533 | 0.602 | 8.66 | 0.822 | 1.05 |
| electrons | 900 | 0.563 | 0.644 | 7.96 | 0.868 | 0.993 |

### The undoped crystal

A band holds carriers as N = 2(m kT/2πħ²)^(3/2) levels at its edge would, with m the density-of-states mass above. Heat then excites nᵢ = √(N_c N_v) exp(−E_g/2kT) of each kind. The gap is 2.290 + 1.902 = 4.192 eV, with the correction from the dielectric-dependent hybrid of r²SCAN, and is kept at its value for atoms at rest. Hybrids differ in how much exact exchange they mix in, and so in the gap. In the calculation of this polymorph's optics, HSE06 widens it by 2.936 − 2.316 = 0.620 eV. That would multiply nᵢ at 300 K by exp((1.902 − 0.620) eV/2kT), which is about 5.9×10¹⁰, and shows how uncertain nᵢ is.

| T (K) | N_c (per cm³) | N_v (per cm³) | E_g/2kT | nᵢ (per cm³) | Fermi level above the valence top (eV) |
| --- | --- | --- | --- | --- | --- |
| 300 | 3.10×10¹⁹ | 1.24×10²⁰ | 81.08 | 3.82×10⁻¹⁶ | 2.114 |
| 600 | 7.60×10¹⁹ | 2.91×10²⁰ | 40.54 | 369 | 2.131 |
| 900 | 1.29×10²⁰ | 4.77×10²⁰ | 27.03 | 4.55×10⁸ | 2.147 |

### The Hall effect

With one kind of carrier alone, a Hall measurement gives n/r in place of the carriers' density n. With one time between collisions, the factor r is 1 for a single parabolic band, and departs from it where bands are warped or where light and heavy carriers conduct together. The sums were taken on a mesh of 63×63×45. For each carrier, S is the sum of v²(−∂f/∂E) along an axis, in 1/mₑ, and A is that of the slopes times the band's curvature in the plane of two axes, in 1/mₑ². For a field along axis 3, r₃ = A₁₂/(S₁S₂), and likewise for the others. None is given where the carriers would have to move along an axis with a mass over 3, since they would hop. A time that changes with energy would raise r. The fit and these sums took 4 s on 16 CPUs (AMD EPYC).

For holes, axes 1, 2 and 3 lie along [−1 0 0], [1 2 0] and [1 1 2].

| T (K) | Per cm³ | S₁ | S₂ | S₃ | A₂₃ | A₁₃ | A₁₂ | r₃ |
| --- | --- | --- | --- | --- | --- | --- | --- | --- |
| 300 | 10¹⁷ | 0.8681 | 0.3759 | 0.003643 | 0.001403 | 0.003351 | 0.3302 | 1.01 |
| 300 | 10¹⁹ | 0.8652 | 0.3747 | 0.003514 | 0.001345 | 0.003218 | 0.3281 | 1.01 |
| 300 | 10²⁰ | 0.8372 | 0.3634 | 0.002590 | 9.324×10⁻⁴ | 0.002271 | 0.3082 | 1.01 |
| 600 | 10¹⁷ | 0.6730 | 0.2809 | 0.001678 | 5.028×10⁻⁴ | 0.001352 | 0.2138 | 1.13 |
| 600 | 10¹⁹ | 0.6702 | 0.2796 | 0.001650 | 4.899×10⁻⁴ | 0.001323 | 0.2121 | 1.14 |
| 600 | 10²⁰ | 0.6439 | 0.2666 | 0.001423 | 3.855×10⁻⁴ | 0.001093 | 0.1966 | 1.15 |
| 900 | 10¹⁷ | 0.5075 | 0.2076 | 0.001098 | 2.229×10⁻⁴ | 7.371×10⁻⁴ | 0.1407 | 1.35 |
| 900 | 10¹⁹ | 0.5052 | 0.2066 | 0.001087 | 2.178×10⁻⁴ | 7.258×10⁻⁴ | 0.1396 | 1.35 |
| 900 | 10²⁰ | 0.4837 | 0.1967 | 9.958×10⁻⁴ | 1.751×10⁻⁴ | 6.316×10⁻⁴ | 0.1294 | 1.37 |

For electrons, axes 1, 2 and 3 lie along [0 −1 0], [−2 −1 0] and [1 1 2].

| T (K) | Per cm³ | S₁ | S₂ | S₃ | A₂₃ | A₁₃ | A₁₂ | r₃ |
| --- | --- | --- | --- | --- | --- | --- | --- | --- |
| 300 | 10¹⁷ | 1.945 | 1.725 | 0.1203 | 0.1368 | 0.1769 | 3.399 | 1.01 |
| 300 | 10¹⁹ | 1.943 | 1.726 | 0.1173 | 0.1276 | 0.1678 | 3.401 | 1.01 |
| 300 | 10²⁰ | 1.907 | 1.705 | 0.1048 | 0.06967 | 0.1146 | 3.309 | 1.02 |
| 600 | 10¹⁷ | 1.875 | 1.660 | 0.1157 | 0.08219 | 0.1279 | 3.175 | 1.02 |
| 600 | 10¹⁹ | 1.871 | 1.657 | 0.1155 | 0.07937 | 0.1254 | 3.163 | 1.02 |
| 600 | 10²⁰ | 1.831 | 1.615 | 0.1174 | 0.06096 | 0.1100 | 3.025 | 1.02 |
| 900 | 10¹⁷ | 1.776 | 1.554 | 0.1260 | 0.07347 | 0.1195 | 2.857 | 1.04 |
| 900 | 10¹⁹ | 1.772 | 1.549 | 0.1264 | 0.07268 | 0.1188 | 2.843 | 1.04 |
| 900 | 10²⁰ | 1.730 | 1.503 | 0.1311 | 0.06861 | 0.1151 | 2.706 | 1.04 |

### Limits

A mass's error bar is its largest change when a tenth of the k-points is left out of the fit. That covers the sampling alone, and not the functional or the model. Along [1 1 2] the holes' mass is over 3, so their motion that way would be by hopping, and band transport's values along it aren't to be believed. Along [1 1 2] the electrons' mass is over 3, so their motion that way would be by hopping, and band transport's values along it aren't to be believed. Spin–orbit coupling is left out of F1-1, though heavy elements make up much of a band edge in the run that relaxed the cell, so that side's mass is uncertain. No Boltzmann mobility is given. It would need the static permittivity and the elastic constants of this cell from DFT. Whether the crystal can be doped is a question for its defects.
